# Simulated properties of Zn3Ga8Co, polymorph S515

Zn3Ga8Co is treated as an alloy, with no charges. A structure search gave the polymorphs and their orderings their names. “The learned potential” is the interatomic potential of that search. PET-MAD and PET-OMat are open learned potentials, and are named wherever they're used. Our DFT code, like VASP, is a plane-wave DFT code. These logs supplement a report on the compound, whose other calculations supply the inputs that aren't derived here.

S515-a, an ordered state of polymorph S515, as relaxed in r²SCAN+rVV10 with no U, in fractional coordinates:
I4/mcm; a 8.437, b 8.437, c 11.157, α 90.0, β 90.0, γ 90.0
Zn 8h 0.187 0.313 0.500
Zn 4b 0.000 0.500 0.250
Ga 32m 0.549 0.271 0.130
Co 4a 0.000 0.000 0.250
Zn has 8 neighbours at 2.56–2.69 Å; Ga has 8 neighbours at 2.39–2.80 Å; Co has 8 neighbours at 2.39 Å.

A calculation below may use another cell or other axes, or relax the structure again.

## Charges and bonding of Zn3Ga8Co in polymorph S515

It is one ordered structure, in space group I4/mcm.

Bader's analysis divides space at the surfaces across which the electron density has no gradient, so that each nucleus has a basin. The basins were found in the density of all electrons, rebuilt from the projector-augmented waves, with the weights of Yu and Trinkle in critic2. The smooth valence density was then added up in them, since a grid can't resolve the cusps at the nuclei.

The cell has 24 atoms, and these vectors in Å, which fix the axes x, y and z and all fractional coordinates: a₁ = (-4.2183, 4.2183, 5.5783); a₂ = (4.2183, -4.2183, 5.5783); a₃ = (4.2183, 4.2183, -5.5783). The density is that of r²SCAN+rVV10 in VASP at 600 eV, on a 5×5×6 mesh of k-points, and is tabulated on a grid of 144×144×144 points.

```
       N       E                     dE             d eps       ncg     rms          rms(c)
DAV:   1    -0.262535819683E+03   -0.26254E+03   -0.27861E+01 30648   0.834E+01    0.242E+01
DAV:   2    -0.319403705683E+03   -0.56868E+02   -0.13951E+02 31352   0.320E+02    0.820E+01
DAV:   3    -0.254602663963E+03    0.64801E+02   -0.42421E+01 32800   0.815E+01    0.436E+00
DAV:   4    -0.255644252652E+03   -0.10416E+01   -0.93037E+00 33800   0.121E+01    0.619E+00
DAV:   5    -0.255562959994E+03    0.81293E-01   -0.10266E+00 34520   0.673E+00    0.683E+00
DAV:   6    -0.255459508363E+03    0.10345E+00   -0.44440E-01 34104   0.808E+00    0.807E+00
DAV:   7    -0.255488159857E+03   -0.28651E-01   -0.19919E-01 34544   0.232E+00    0.771E+00
DAV:   8    -0.255499063145E+03   -0.10903E-01   -0.10480E-01 34544   0.156E+00    0.836E+00
DAV:   9    -0.255429923329E+03    0.69140E-01   -0.97934E-02 29784   0.341E+00    0.859E+00
DAV:  10    -0.255383026021E+03    0.46897E-01   -0.20106E-01 29672   0.288E+00    0.112E+01
DAV:  11    -0.255346989615E+03    0.36036E-01   -0.60515E-02 33824   0.317E+00    0.193E+01
DAV:  12    -0.255354494744E+03   -0.75051E-02   -0.81464E-03 34080   0.536E-01    0.187E+01
DAV:  13    -0.255358323631E+03   -0.38289E-02   -0.31116E-03 34552   0.288E-01    0.185E+01
DAV:  14    -0.255357105231E+03    0.12184E-02   -0.17763E-03 34016   0.235E-01    0.188E+01
DAV:  15    -0.255388723774E+03   -0.31619E-01   -0.13999E-02 29936   0.444E-01    0.150E+01
DAV:  16    -0.255397563794E+03   -0.88400E-02   -0.14215E-02 32464   0.799E-01    0.111E+01
DAV:  17    -0.255411091669E+03   -0.13528E-01   -0.54573E-02 27736   0.758E-01    0.647E+00
DAV:  18    -0.255417944034E+03   -0.68524E-02   -0.49987E-02 34384   0.115E+00    0.453E+00
DAV:  19    -0.255420149679E+03   -0.22056E-02   -0.39346E-02 31360   0.648E-01    0.335E+00
DAV:  20    -0.255419939955E+03    0.20972E-03   -0.28758E-02 33992   0.959E-01    0.181E+00
DAV:  21    -0.255417554624E+03    0.23853E-02   -0.15702E-02 33560   0.600E-01    0.777E-01
DAV:  22    -0.255415957428E+03    0.15972E-02   -0.70524E-03 33376   0.580E-01    0.408E-01
DAV:  23    -0.255416862841E+03   -0.90541E-03   -0.53970E-03 30336   0.385E-01    0.671E-01
DAV:  24    -0.255416959165E+03   -0.96324E-04   -0.25563E-03 23424   0.258E-01    0.734E-01
DAV:  25    -0.255417029696E+03   -0.70531E-04   -0.15609E-03 21624   0.160E-01    0.933E-01
DAV:  26    -0.255417699151E+03   -0.66945E-03   -0.11518E-03 20152   0.195E-01    0.154E+00
DAV:  27    -0.255417451131E+03    0.24802E-03   -0.65878E-04 20776   0.130E-01    0.147E+00
DAV:  28    -0.255416816671E+03    0.63446E-03   -0.33416E-04 27440   0.146E-01    0.108E+00
DAV:  29    -0.255416125732E+03    0.69094E-03   -0.15789E-04 19176   0.114E-01    0.516E-01
DAV:  30    -0.255415793845E+03    0.33189E-03   -0.42321E-04 29440   0.152E-01    0.146E-01
DAV:  31    -0.255415706563E+03    0.87282E-04   -0.21785E-04 19992   0.124E-01    0.129E-01
DAV:  32    -0.255416094128E+03   -0.38756E-03   -0.46448E-05 16952   0.881E-02    0.241E-01
DAV:  33    -0.255416356828E+03   -0.26270E-03   -0.78292E-05 18880   0.931E-02    0.456E-01
DAV:  34    -0.255416175934E+03    0.18089E-03   -0.47789E-05 18064   0.742E-02    0.307E-01
DAV:  35    -0.255415999288E+03    0.17665E-03   -0.10639E-05 12936   0.470E-02    0.151E-01
DAV:  36    -0.255415812787E+03    0.18650E-03   -0.91623E-06 12584   0.570E-02    0.193E-02
DAV:  37    -0.255415749899E+03    0.62888E-04   -0.14022E-05 13160   0.379E-02    0.853E-02
DAV:  38    -0.255415833801E+03   -0.83901E-04   -0.90538E-06 12536   0.484E-02    0.103E-02
DAV:  39    -0.255415837731E+03   -0.39306E-05   -0.69900E-06 12192   0.330E-02
   1 F= -.25541584E+03 E0= -.25540102E+03  d E =-.296349E-01
```

This is critic2's table, with the atoms in order of atomic number. Volumes are in bohr³, each of 0.14818 Å³. The last column has the valence electrons in each basin, and the columns cp, ncp and mult, which label the sites, aren't used. Nor are Pop and Lap, the sums of the whole density and its Laplacian, which the cusps spoil.

```
* Integrated atomic properties
# Integrable properties 1 to 4
# Id   cp   ncp   Name  Z   mult     Volume            Pop             Lap          electrons
  1    1    1      Co   27  --   9.18858962E+01  4.12451252E+01  1.67293986E+01  1.76428271E+01
  2    2    1      Co   27  --   9.18858962E+01  4.12451253E+01  1.67293986E+01  1.76428271E+01
  3    3    2      Zn   30  --   1.09516804E+02  3.93031205E+01 -4.91794928E+01  1.21278410E+01
  4    4    2      Zn   30  --   1.09516804E+02  3.93031205E+01 -4.91794927E+01  1.21278410E+01
  5    5    2      Zn   30  --   1.09511681E+02  3.93029647E+01 -4.68980525E+01  1.21276855E+01
  6    6    2      Zn   30  --   1.09511681E+02  3.93029647E+01 -4.68980525E+01  1.21276855E+01
  7    7    3      Zn   30  --   1.09445120E+02  5.03853053E+01  2.97251596E+01  1.20022483E+01
  8    8    3      Zn   30  --   1.09445120E+02  5.03853053E+01  2.97251596E+01  1.20022483E+01
  9    9    4      Ga   31  --   1.14912370E+02  3.14757398E+01  6.47011325E+00  1.28873807E+01
  10   10   4      Ga   31  --   1.14913559E+02  3.14757819E+01 -3.21735428E-02  1.28874227E+01
  11   11   4      Ga   31  --   1.14913559E+02  3.14757819E+01 -3.21735632E-02  1.28874227E+01
  12   12   4      Ga   31  --   1.14912370E+02  3.14757398E+01  6.47011320E+00  1.28873807E+01
  13   13   4      Ga   31  --   1.14912370E+02  3.14757398E+01  6.47011319E+00  1.28873807E+01
  14   14   4      Ga   31  --   1.14913559E+02  3.14757819E+01 -3.21735426E-02  1.28874227E+01
  15   15   4      Ga   31  --   1.14913559E+02  3.14757819E+01 -3.21735404E-02  1.28874227E+01
  16   16   4      Ga   31  --   1.14912370E+02  3.14757398E+01  6.47011324E+00  1.28873807E+01
  17   17   4      Ga   31  --   1.14914049E+02  3.14758006E+01  1.43897628E+01  1.28874414E+01
  18   18   4      Ga   31  --   1.14914049E+02  3.14758006E+01  1.43897629E+01  1.28874414E+01
  19   19   4      Ga   31  --   1.14914049E+02  3.14758006E+01  1.43897628E+01  1.28874414E+01
  20   20   4      Ga   31  --   1.14914049E+02  3.14758006E+01  1.43897629E+01  1.28874414E+01
  21   21   4      Ga   31  --   1.14915273E+02  3.14758146E+01  3.98379096E+00  1.28874554E+01
  22   22   4      Ga   31  --   1.14915273E+02  3.14758146E+01  3.98379099E+00  1.28874554E+01
  23   23   4      Ga   31  --   1.14915273E+02  3.14758146E+01  3.98379096E+00  1.28874554E+01
  24   24   4      Ga   31  --   1.14915273E+02  3.14758146E+01  3.98379099E+00  1.28874554E+01
------------------------------------------------------------------------------------------------
  Sum                            2.67934000E+03  8.44085579E+02 -9.68415570E-10  3.14000005E+02
```

critic2 took 10.7 s, reading the grids included, with 16 threads (Intel(R) Xeon(R) Processor @ 2.80GHz).

The basins hold 314.000 of the cell's 314 valence electrons, and fill 397.04 of its 397.04 Å³. An atom's charge is the valence count that the calculation gives it, less the electrons N in its basin. Its radius is that of a sphere of the basin's volume.

| Site | Atoms | Fractional position | Valence | N | Charge (e) | Volume (Å³) | Radius (Å) |
| --- | --- | --- | --- | --- | --- | --- | --- |
| Zn1 | 4 | 0.813 0.687 0.500 | 12 | 12.128 | -0.128 | 16.23 | 1.57 |
| Zn2 | 2 | 0.750 0.250 0.500 | 12 | 12.002 | -0.002 | 16.22 | 1.57 |
| Ga | 16 | 0.401 0.679 0.819 | 13 | 12.887 | +0.113 | 17.03 | 1.60 |
| Co | 2 | 0.250 0.250 0.000 | 17 | 17.643 | -0.643 | 13.62 | 1.48 |

For an error bar the charges were found again in r²SCAN with lighter settings: 500 eV, a 4×4×4 mesh, a grid of 120×120×120 points and no rVV10.

```
* Integrated atomic properties
# Integrable properties 1 to 4
# Id   cp   ncp   Name  Z   mult     Volume            Pop             Lap          electrons
  1    1    1      Co   27  --   9.14453933E+01  5.21136366E+01  1.30798130E+01  1.76240571E+01
  2    2    1      Co   27  --   9.14453933E+01  5.21136366E+01  1.30798130E+01  1.76240571E+01
  3    3    2      Zn   30  --   1.09188722E+02  2.87617769E+01  3.99896537E+01  1.21188189E+01
  4    4    2      Zn   30  --   1.09188722E+02  2.87617769E+01  3.99896537E+01  1.21188189E+01
  5    5    2      Zn   30  --   1.09187812E+02  2.87617407E+01  4.78656286E+01  1.21187828E+01
  6    6    2      Zn   30  --   1.09187812E+02  2.87617407E+01  4.78656286E+01  1.21187828E+01
  7    7    3      Zn   30  --   1.09203670E+02  6.63134058E+01 -2.89699060E+01  1.19960766E+01
  8    8    3      Zn   30  --   1.09203670E+02  6.63134058E+01 -2.89699059E+01  1.19960766E+01
  9    9    4      Ga   31  --   1.15080365E+02  3.04468050E+01 -1.77187151E+01  1.28927768E+01
  10   10   4      Ga   31  --   1.15080637E+02  3.04468192E+01 -1.11446323E+01  1.28927908E+01
  11   11   4      Ga   31  --   1.15080637E+02  3.04468192E+01 -1.11446323E+01  1.28927908E+01
  12   12   4      Ga   31  --   1.15080365E+02  3.04468050E+01 -1.77187151E+01  1.28927768E+01
  13   13   4      Ga   31  --   1.15080365E+02  3.04468050E+01 -1.77187151E+01  1.28927768E+01
  14   14   4      Ga   31  --   1.15080637E+02  3.04468192E+01 -1.11446323E+01  1.28927908E+01
  15   15   4      Ga   31  --   1.15080637E+02  3.04468192E+01 -1.11446323E+01  1.28927908E+01
  16   16   4      Ga   31  --   1.15080365E+02  3.04468050E+01 -1.77187151E+01  1.28927768E+01
  17   17   4      Ga   31  --   1.15080740E+02  3.04468161E+01 -3.05035551E+00  1.28927878E+01
  18   18   4      Ga   31  --   1.15080740E+02  3.04468161E+01 -3.05035552E+00  1.28927878E+01
  19   19   4      Ga   31  --   1.15080740E+02  3.04468161E+01 -3.05035552E+00  1.28927878E+01
  20   20   4      Ga   31  --   1.15080740E+02  3.04468161E+01 -3.05035551E+00  1.28927878E+01
  21   21   4      Ga   31  --   1.15080460E+02  3.04468071E+01 -4.06889175E+00  1.28927789E+01
  22   22   4      Ga   31  --   1.15080460E+02  3.04468071E+01 -4.06889176E+00  1.28927789E+01
  23   23   4      Ga   31  --   1.15080460E+02  3.04468071E+01 -4.06889175E+00  1.28927789E+01
  24   24   4      Ga   31  --   1.15080460E+02  3.04468071E+01 -4.06889175E+00  1.28927789E+01
------------------------------------------------------------------------------------------------
  Sum                            2.67934000E+03  8.39050110E+02 -9.81534853E-11  3.14000008E+02
```

critic2 took 5.6 s, reading the grids included, with 16 threads (Intel(R) Xeon(R) Processor).

The error bar is the size of the change in each element's mean. It covers the settings, but neither the functional nor the choice of how to divide space.

| Element | First run (e) | Lighter settings (e) | ± |
| --- | --- | --- | --- |
| Zn | -0.086 | -0.078 | 0.008 |
| Ga | +0.113 | +0.107 | 0.005 |
| Co | -0.643 | -0.624 | 0.019 |

Hirshfeld's rule divides space otherwise. It shares the density at each point among the atoms in proportion to their free, neutral densities, and usually gives smaller charges. Here it was applied to the smooth valence density of the first run.

```
* Integrated atomic properties
# Integrable properties 1 to 4
# Id   cp   ncp   Name  Z   mult     Volume            Pop             Lap          electrons
  1    1    1      Co   27  --   9.05267842E+01  4.09929149E+01 -1.93384720E-01  1.73432642E+01
  2    2    1      Co   27  --   9.05267842E+01  4.09929151E+01 -1.93384718E-01  1.73432642E+01
  3    3    2      Zn   30  --   1.03018170E+02  3.91138046E+01 -8.77449384E-01  1.19395669E+01
  4    4    2      Zn   30  --   1.03018170E+02  3.91138046E+01 -8.77449384E-01  1.19395669E+01
  5    5    2      Zn   30  --   1.03018058E+02  3.91138017E+01 -8.76887443E-01  1.19395640E+01
  6    6    2      Zn   30  --   1.03018058E+02  3.91138017E+01 -8.76887443E-01  1.19395640E+01
  7    7    3      Zn   30  --   1.06752436E+02  5.02971991E+01 -8.63837303E-01  1.19156499E+01
  8    8    3      Zn   30  --   1.06752436E+02  5.02971991E+01 -8.63837303E-01  1.19156499E+01
  9    9    4      Ga   31  --   1.17044434E+02  3.15656364E+01  3.52093745E-01  1.29827474E+01
  10   10   4      Ga   31  --   1.17044247E+02  3.15656309E+01  3.51342233E-01  1.29827420E+01
  11   11   4      Ga   31  --   1.17044247E+02  3.15656309E+01  3.51342234E-01  1.29827420E+01
  12   12   4      Ga   31  --   1.17044434E+02  3.15656364E+01  3.52093745E-01  1.29827474E+01
  13   13   4      Ga   31  --   1.17044434E+02  3.15656364E+01  3.52093745E-01  1.29827474E+01
  14   14   4      Ga   31  --   1.17044247E+02  3.15656309E+01  3.51342234E-01  1.29827420E+01
  15   15   4      Ga   31  --   1.17044247E+02  3.15656309E+01  3.51342234E-01  1.29827420E+01
  16   16   4      Ga   31  --   1.17044434E+02  3.15656364E+01  3.52093745E-01  1.29827474E+01
  17   17   4      Ga   31  --   1.17044316E+02  3.15656329E+01  3.51085213E-01  1.29827439E+01
  18   18   4      Ga   31  --   1.17044316E+02  3.15656329E+01  3.51085212E-01  1.29827439E+01
  19   19   4      Ga   31  --   1.17044316E+02  3.15656329E+01  3.51085213E-01  1.29827439E+01
  20   20   4      Ga   31  --   1.17044316E+02  3.15656329E+01  3.51085213E-01  1.29827439E+01
  21   21   4      Ga   31  --   1.17044279E+02  3.15656344E+01  3.51258232E-01  1.29827454E+01
  22   22   4      Ga   31  --   1.17044279E+02  3.15656344E+01  3.51258231E-01  1.29827454E+01
  23   23   4      Ga   31  --   1.17044279E+02  3.15656344E+01  3.51258232E-01  1.29827454E+01
  24   24   4      Ga   31  --   1.17044279E+02  3.15656344E+01  3.51258232E-01  1.29827454E+01
------------------------------------------------------------------------------------------------
  Sum                            2.67934000E+03  8.44085579E+02 -3.54835278E-09  3.14000005E+02
```

critic2 took 43.3 s, reading the grids included, with 16 threads (Intel(R) Xeon(R) Processor @ 2.80GHz).

| Element | Valence | Mean N | Hirshfeld charge (e) | Bader charge (e) |
| --- | --- | --- | --- | --- |
| Zn | 12 | 11.932 | +0.068 | -0.086 |
| Ga | 13 | 12.983 | +0.017 | +0.113 |
| Co | 17 | 17.343 | -0.343 | -0.643 |

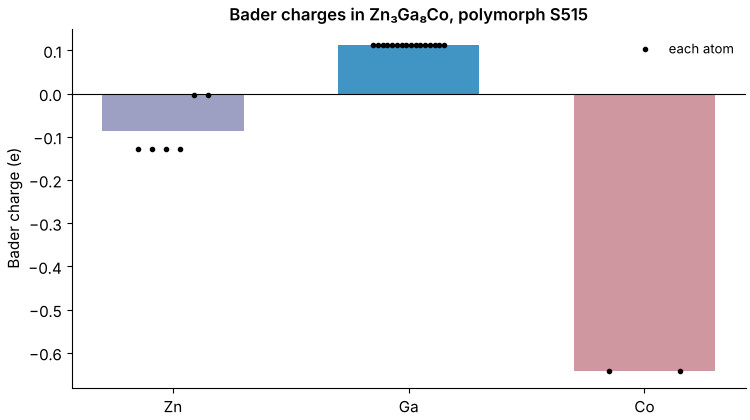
The Bader charge of each atom (dots) and each element's mean (bars).

Neighbours are pairs with no third atom in the sphere that they span, and within 1.2 times either atom's nearest distance, with each distance scaled by the two covalent radii. A contact with under a fifth of the density of the densest one between the same elements is left out, as is one whose line dips twice. Along each pair's straight line the density of all electrons was interpolated, and its least value found. That lies close to the bond critical point of an unbent bond. It is low where closed shells touch, and higher where electrons are shared. Its place divides the distance into two radii.

| Pair | Distance (Å) | In the cell | Least density (e/Å³) | First radius (Å) | Second radius (Å) |
| --- | --- | --- | --- | --- | --- |
| Ga–Co | 2.386 | 16 | 0.418 | 1.19 | 1.19 |
| Zn1–Ga | 2.562 | 16 | 0.301 | 1.28 | 1.28 |
| Zn2–Ga | 2.676 | 16 | 0.253 | 1.31 | 1.36 |
| Zn1–Ga | 2.686 | 16 | 0.247 | 1.32 | 1.37 |
| Ga–Ga | 2.650 | 8 | 0.298 | 1.32 | 1.32 |
| Ga–Ga | 2.792 | 8 | 0.242 | 1.40 | 1.40 |
| Ga–Ga | 2.797 | 16 | 0.245 | 1.40 | 1.40 |

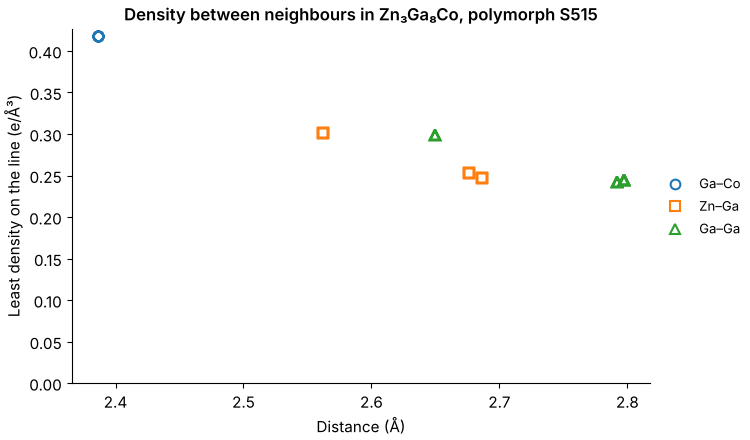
The least electron density on the straight line between each pair of neighbours, against their distance.

This is the density in e/Å³ along the densest contact of each pair of elements, against the share of the way from the first atom to the second.

| Share | Ga–Co, 2.39 Å | Zn–Ga, 2.56 Å | Ga–Ga, 2.65 Å |
| --- | --- | --- | --- |
| 0.15 | 27.7 | 21.5 | 19.4 |
| 0.20 | 9.06 | 6.94 | 5.54 |
| 0.25 | 3.07 | 2.38 | 1.82 |
| 0.30 | 1.28 | 1 | 0.801 |
| 0.35 | 0.715 | 0.547 | 0.48 |
| 0.40 | 0.513 | 0.381 | 0.359 |
| 0.45 | 0.436 | 0.316 | 0.311 |
| 0.50 | 0.418 | 0.301 | 0.298 |
| 0.55 | 0.445 | 0.318 | 0.311 |
| 0.60 | 0.552 | 0.374 | 0.359 |
| 0.65 | 0.84 | 0.521 | 0.48 |
| 0.70 | 1.6 | 0.912 | 0.802 |
| 0.75 | 3.68 | 2.14 | 1.82 |
| 0.80 | 9.2 | 6.52 | 5.54 |
| 0.85 | 21.2 | 21.9 | 19.4 |

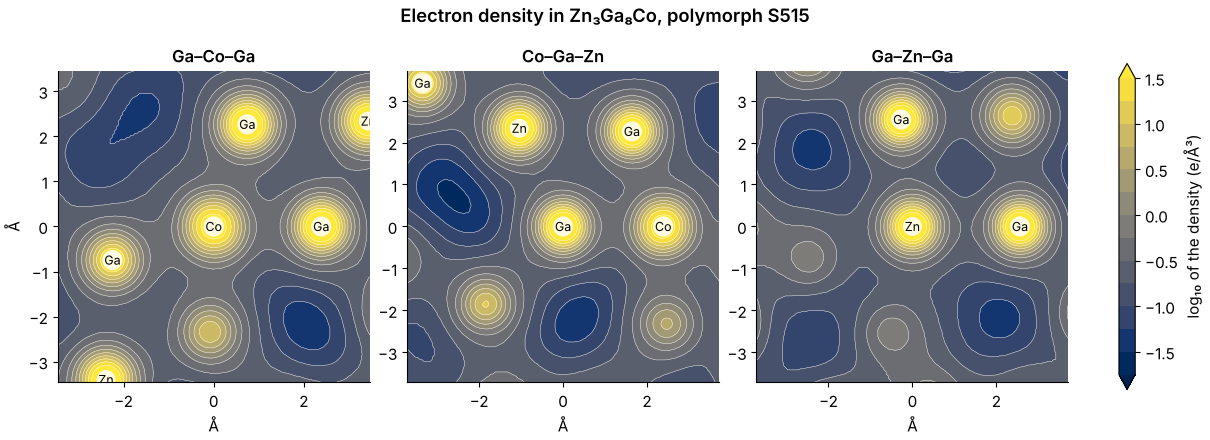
The density of all electrons in planes through Ga–Co–Ga, Co–Ga–Zn and Ga–Zn–Ga, with contours a quarter of a decade apart. Atoms within 0.35 Å of a plane are labelled.

The electron localisation function, ELF, is near 1 where electrons pair, 0.5 in a uniform gas, and near 0 between closed shells. It was found from the smooth valence orbitals on a grid of 50×50×50 points, so it is only qualitative near a nucleus, and means nothing inside the cores. These are its values along the same lines.

| Share | Ga–Co | Zn–Ga | Ga–Ga |
| --- | --- | --- | --- |
| 0.25 | 0.15 | 0.15 | 0.18 |
| 0.30 | 0.22 | 0.22 | 0.21 |
| 0.35 | 0.23 | 0.24 | 0.23 |
| 0.40 | 0.28 | 0.26 | 0.36 |
| 0.45 | 0.39 | 0.35 | 0.51 |
| 0.50 | 0.39 | 0.44 | 0.55 |
| 0.55 | 0.29 | 0.42 | 0.51 |
| 0.60 | 0.20 | 0.29 | 0.36 |
| 0.65 | 0.19 | 0.21 | 0.23 |
| 0.70 | 0.26 | 0.21 | 0.21 |
| 0.75 | 0.39 | 0.17 | 0.18 |

| Pair | Mean ELF where the density is least |
| --- | --- |
| Ga–Co | 0.40 |
| Zn–Ga | 0.41 |
| Ga–Ga | 0.47 |

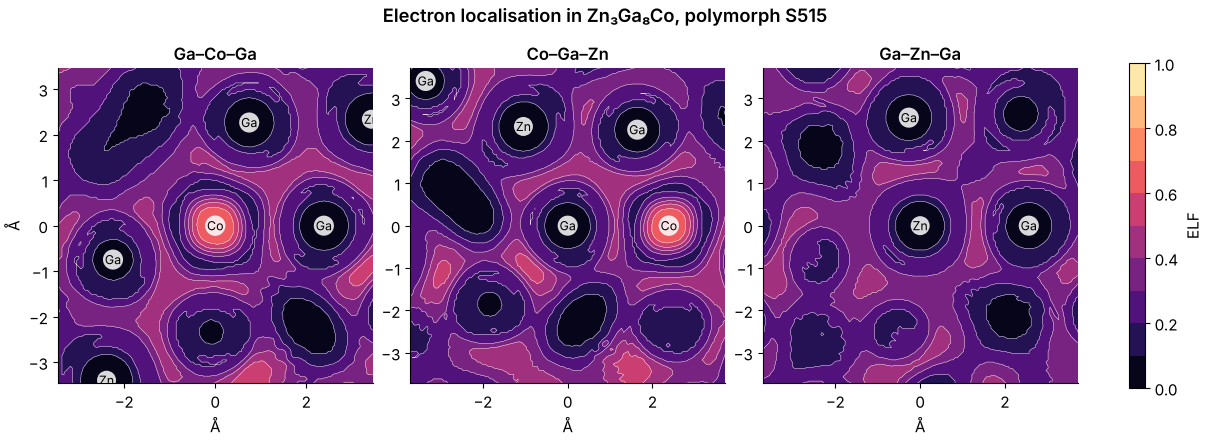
The electron localisation function of the valence electrons in planes through Ga–Co–Ga, Co–Ga–Zn and Ga–Zn–Ga. Atoms within 0.35 Å of a plane are labelled, and values inside their cores mean nothing. Any specks or ragged edges where the density is low are numerical noise.

VASP averages an electron's electrostatic energy in the smooth density over a small sphere round each nucleus. Between atoms of one element, a lower energy tends to bind the core electrons more tightly. It isn't a core level, which also feels exchange and correlation, and the true shape of the atom's own shells inside its sphere. So calculated core levels can split by more or less. These are VASP's values in eV, with the atoms in order of atomic number.

```
 average (electrostatic) potential at core
       1 -88.6233       2 -88.6233       3 -67.6735       4 -67.6735       5 -67.6735
       6 -67.6735       7 -67.5755       8 -67.5755       9-114.2272      10-114.2272
      11-114.2272      12-114.2272      13-114.2272      14-114.2272      15-114.2272
      16-114.2272      17-114.2272      18-114.2272      19-114.2272      20-114.2272
      21-114.2272      22-114.2272      23-114.2272      24-114.2272
```

| Site | Energy at the core (eV) | Below the element's mean (eV) | Madelung potential of the Bader charges (V) |
| --- | --- | --- | --- |
| Zn1 | -67.674 | +0.03 | +1.49 |
| Zn2 | -67.576 | -0.07 | +0.69 |
| Ga | -114.227 | 0.00 | -1.24 |
| Co | -88.623 | 0.00 | +4.68 |

The Madelung potentials are Ewald sums over point charges at the other nuclei. A higher one binds electrons more tightly, but it leaves out the atom's own charge and the shapes of its neighbours, so it need not follow small shifts. Their energy, E = ½ Σ qV, is -0.19 eV per atom with the Bader charges.

## Vibrations at the zone centre, in DFT: polymorph S515 of Zn3Ga8Co

### The relaxed cell

Frequencies are curvatures of the energy at its minimum, and a low one moves a lot with a small error in the structure. So the cell and the atoms were relaxed again with the settings that give the forces: r²SCAN+rVV10 in our DFT code, with projector-augmented waves up to 500 eV and a mesh of 5×5×6 k-points through Γ. All the runs here are without spin polarisation or spin–orbit coupling, so what follows holds for the unpolarised crystal only. Our DFT code's steps follow, between which the energy can also shift slightly as the basis follows the cell. The aim was forces under 0.004 eV/Å and stresses under 0.01 GPa.

| Step | Energy above the lowest (meV/atom) | Largest force component (eV/Å) | Pressure (GPa) |
| --- | --- | --- | --- |
| 1 | 0.472 | 0.0290 | -0.186 |
| 2 | 0.184 | 0.0097 | -0.058 |
| 3 | 0.029 | 0.0095 | -0.007 |
| 4 | 0.003 | 0.0043 | 0.024 |
| 5 | 0.000 | 0.0026 | -0.005 |
| 6 | 0.001 | 0.0025 | -0.005 |

The volume went from 16.543 to 16.532 Å³ per atom. The total energy at rest is -3784.8043 eV per atom, which compares only with runs of the same build and settings. The space group is C2/m and the point group 2/m. The primitive cell that it returned, averaged over that symmetry, has these vectors, as rows in Å. They fix the Cartesian axes x, y and z of every tensor below:

```
-4.1879   4.1836   5.6484
 4.1836  -4.1879   5.6484
 4.1976   4.1976  -5.6517
```

The conventional cell, to whose axes a, b and c the modes' labels refer, is:

```
-0.0044  -0.0044  11.2969
-8.3715   8.3715   0.0000
-4.1932  -4.1932  -5.6452
```

| Atom | Fractional coordinates in the primitive cell |
| --- | --- |
| Co1 | 0.24975 0.25025 0.00000 |
| Co2 | 0.75025 0.74975 0.00000 |
| Zn1 | 0.81027 0.68973 0.50000 |
| Zn2 | 0.18973 0.31027 0.50000 |
| Zn3 | 0.31022 0.81022 0.12010 |
| Zn4 | 0.68978 0.18978 0.87990 |
| Zn5 | 0.75027 0.25027 0.49919 |
| Zn6 | 0.24973 0.74973 0.50081 |
| Ga1 | 0.40043 0.67663 0.81690 |
| Ga2 | 0.58344 0.40006 0.72299 |
| Ga3 | 0.90006 0.08344 0.72299 |
| Ga4 | 0.17663 0.90043 0.81690 |
| Ga5 | 0.59957 0.32337 0.18310 |
| Ga6 | 0.41656 0.59994 0.27701 |
| Ga7 | 0.09994 0.91656 0.27701 |
| Ga8 | 0.82337 0.09957 0.18310 |
| Ga9 | 0.36033 0.17729 0.27665 |
| Ga10 | 0.67729 0.86033 0.27665 |
| Ga11 | 0.32271 0.13967 0.72335 |
| Ga12 | 0.63967 0.82271 0.72335 |
| Ga13 | 0.08362 0.36009 0.18344 |
| Ga14 | 0.86009 0.58362 0.18344 |
| Ga15 | 0.13991 0.41638 0.81656 |
| Ga16 | 0.91638 0.63991 0.81656 |

Within 0.02 Å the structure has the symmetry I4/mcm, so a line or a tensor's entry that only C2/m allows may be a remnant of the relaxation.

On the 5×5×6 k-mesh, r²SCAN+rVV10 gives this structure no gap. The levels are filled as a metal's, with a Gaussian smearing of 0.1 eV, and the frequencies can depend on both that width and the mesh. The response to an electric field wasn't calculated, as that is done here only for gaps above 0.3 eV.

### Displaced cells and force constants

Each atom that symmetry doesn't relate to an earlier one was moved by 0.015 Å, in as many directions as its site's symmetry needs, and in both senses unless symmetry turns one into the other. That takes 38 cells, where there would be 144 without symmetry. Our DFT code returned these energies in eV (at zero smearing) and forces along x, y and z in eV/Å, with the shifts in Å:

```
at rest; energy -90835.304047
Co1 -0.00009 0.00009 0.00000
Co2 0.00009 -0.00009 0.00000
Zn1 0.00026 -0.00026 0.00000
Zn2 -0.00026 0.00026 0.00000
Zn3 0.00036 0.00036 -0.00003
Zn4 -0.00036 -0.00036 0.00003
Zn5 -0.00018 -0.00018 0.00125
Zn6 0.00018 0.00018 -0.00125
Ga1 0.00136 0.00148 -0.00137
Ga2 0.00044 0.00168 -0.00213
Ga3 0.00168 0.00044 -0.00213
Ga4 0.00148 0.00136 -0.00137
Ga5 -0.00136 -0.00148 0.00137
Ga6 -0.00044 -0.00168 0.00213
Ga7 -0.00168 -0.00044 0.00213
Ga8 -0.00148 -0.00136 0.00137
Ga9 -0.00134 -0.00016 -0.00255
Ga10 -0.00016 -0.00134 -0.00255
Ga11 0.00016 0.00134 0.00255
Ga12 0.00134 0.00016 0.00255
Ga13 -0.00153 -0.00135 -0.00120
Ga14 -0.00135 -0.00153 -0.00120
Ga15 0.00135 0.00153 0.00120
Ga16 0.00153 0.00135 0.00120

Co1 moved by -0.00768 0.00767 0.01036; energy -90835.302596
Co1 0.09632 -0.09628 -0.12838
Co2 -0.00015 0.00013 0.00031
Zn1 0.00264 0.00317 0.00382
Zn2 -0.00370 -0.00202 0.00366
Zn3 0.00064 0.00006 -0.00075
Zn4 -0.00582 0.00506 0.00832
Zn5 0.00026 0.00555 0.00126
Zn6 -0.00545 -0.00033 -0.00126
Ga1 0.00065 0.00047 -0.00256
Ga2 0.00041 0.00086 -0.00361
Ga3 0.00886 0.03322 0.02301
Ga4 -0.00489 0.00513 -0.00209
Ga5 -0.01285 0.04316 0.03312
Ga6 0.00206 -0.00189 0.00570
Ga7 -0.00011 -0.00070 0.00210
Ga8 -0.00078 -0.00112 0.00115
Ga9 -0.00138 -0.00253 0.00110
Ga10 0.00023 -0.00289 -0.00235
Ga11 -0.03486 -0.00666 0.02896
Ga12 0.00250 0.00009 0.00098
Ga13 -0.04301 0.00952 0.02860
Ga14 -0.00175 -0.00231 -0.00127
Ga15 -0.00224 0.00807 0.00031
Ga16 0.00244 0.00221 -0.00014

Co1 moved by 0.00768 -0.00767 -0.01036; energy -90835.302686
Co1 -0.09652 0.09642 0.12839
Co2 0.00034 -0.00030 -0.00032
Zn1 -0.00206 -0.00367 -0.00379
Zn2 0.00319 0.00260 -0.00368
Zn3 0.00006 0.00064 0.00069
Zn4 0.00506 -0.00582 -0.00827
Zn5 -0.00061 -0.00593 0.00124
Zn6 0.00577 0.00068 -0.00123
Ga1 0.00203 0.00253 -0.00014
Ga2 0.00044 0.00256 -0.00058
Ga3 -0.00626 -0.03434 -0.02848
Ga4 0.00809 -0.00243 -0.00059
Ga5 0.00971 -0.04301 -0.02841
Ga6 -0.00300 -0.00160 -0.00154
Ga7 -0.00325 -0.00019 0.00211
Ga8 -0.00224 -0.00149 0.00149
Ga9 -0.00142 0.00214 -0.00612
Ga10 -0.00055 0.00019 -0.00270
Ga11 0.03318 0.00860 -0.02265
Ga12 0.00026 0.00020 0.00407
Ga13 0.04306 -0.01262 -0.03296
Ga14 -0.00084 -0.00082 -0.00104
Ga15 0.00491 -0.00477 0.00202
Ga16 0.00066 0.00044 0.00249

Co1 moved by 0.00768 0.00768 -0.01034; energy -90835.302639
Co1 -0.09693 -0.09671 0.12821
Co2 0.00018 0.00000 -0.00034
Zn1 -0.00002 -0.00055 0.00097
Zn2 0.00535 0.00582 -0.00838
Zn3 -0.00188 0.00384 -0.00382
Zn4 0.00311 -0.00254 -0.00373
Zn5 -0.00083 0.00557 0.00124
Zn6 0.00594 -0.00049 -0.00127
Ga1 0.00027 0.00152 0.00018
Ga2 -0.00015 0.00195 -0.00198
Ga3 0.00541 0.00707 -0.00113
Ga4 -0.00092 0.00122 -0.00498
Ga5 -0.00138 -0.00394 -0.00233
Ga6 0.00597 0.00201 0.00306
Ga7 -0.00155 -0.00108 0.00217
Ga8 -0.00141 -0.00240 0.00287
Ga9 0.01000 0.04416 -0.03371
Ga10 -0.00114 -0.00061 -0.00121
Ga11 0.04139 0.01228 -0.02668
Ga12 0.00214 -0.00079 0.00384
Ga13 0.03376 -0.00943 -0.02824
Ga14 -0.00277 -0.00162 -0.00125
Ga15 -0.00597 0.03480 -0.02460
Ga16 0.00145 -0.00007 0.00109

Zn1 moved by -0.00768 0.00767 0.01036; energy -90835.303539
Co1 0.00257 0.00384 0.00379
Co2 -0.00366 -0.00267 0.00366
Zn1 0.02843 -0.02877 -0.05616
Zn2 -0.00020 0.00021 0.00008
Zn3 -0.00023 0.00166 0.00044
Zn4 -0.00172 0.00022 0.00055
Zn5 -0.00004 -0.00034 0.00176
Zn6 0.00033 0.00007 -0.00211
Ga1 0.00215 0.00257 -0.00153
Ga2 0.00100 0.00241 -0.00240
Ga3 0.00048 -0.00053 -0.00406
Ga4 0.00902 0.02062 0.01181
Ga5 0.00480 -0.00088 0.00316
Ga6 -0.00208 0.01514 0.01291
Ga7 -0.00312 -0.00062 0.00283
Ga8 -0.00159 -0.00218 0.00129
Ga9 -0.00204 -0.00062 -0.00299
Ga10 0.00099 -0.00036 -0.00435
Ga11 0.00028 0.00274 0.00320
Ga12 -0.01519 0.00158 0.01333
Ga13 -0.00257 -0.00230 -0.00138
Ga14 -0.02078 -0.00887 0.01190
Ga15 0.00236 0.00153 0.00132
Ga16 0.00081 -0.00445 0.00296

Zn1 moved by 0.00768 -0.00767 -0.01036; energy -90835.303531
Co1 -0.00279 -0.00367 -0.00381
Co2 0.00383 0.00255 -0.00368
Zn1 -0.02862 0.02897 0.05623
Zn2 -0.00032 0.00031 -0.00006
Zn3 0.00095 -0.00096 -0.00049
Zn4 0.00102 -0.00095 -0.00049
Zn5 -0.00031 -0.00002 0.00077
Zn6 0.00006 0.00024 -0.00048
Ga1 0.00055 0.00040 -0.00119
Ga2 -0.00014 0.00097 -0.00188
Ga3 0.00280 0.00142 -0.00021
Ga4 -0.00550 -0.01710 -0.01406
Ga5 -0.00747 -0.00201 -0.00028
Ga6 0.00123 -0.01961 -0.00930
Ga7 -0.00025 -0.00023 0.00147
Ga8 -0.00137 -0.00056 0.00146
Ga9 -0.00067 0.00033 -0.00213
Ga10 -0.00132 -0.00225 -0.00077
Ga11 0.00002 -0.00004 0.00194
Ga12 0.01897 -0.00130 -0.00887
Ga13 -0.00050 -0.00038 -0.00100
Ga14 0.01728 0.00525 -0.01381
Ga15 0.00035 0.00153 0.00108
Ga16 0.00218 0.00710 -0.00044

Zn1 moved by 0.00768 0.00768 -0.01034; energy -90835.303327
Co1 -0.00072 -0.00052 0.00048
Co2 0.00598 0.00578 -0.00793
Zn1 -0.05570 -0.05670 0.05584
Zn2 -0.00021 0.00029 -0.00007
Zn3 -0.00003 0.00262 -0.00054
Zn4 0.00188 -0.00075 -0.00049
Zn5 -0.00034 -0.00038 0.00146
Zn6 -0.00001 0.00002 -0.00107
Ga1 0.00119 0.00095 -0.00065
Ga2 -0.00010 0.00177 -0.00308
Ga3 0.00113 -0.00088 -0.00131
Ga4 0.00155 0.00561 0.00432
Ga5 0.00304 -0.00136 0.00711
Ga6 -0.00178 -0.00210 0.00304
Ga7 -0.00160 -0.00095 0.00121
Ga8 -0.00197 -0.00155 0.00208
Ga9 -0.00199 -0.00033 -0.00190
Ga10 -0.00392 0.01389 -0.01238
Ga11 -0.00002 0.00070 0.00320
Ga12 0.01733 -0.00391 -0.00768
Ga13 -0.00115 -0.00156 -0.00173
Ga14 0.02667 0.00612 -0.02090
Ga15 0.00113 0.00193 0.00067
Ga16 0.00964 0.03131 -0.01971

Zn3 moved by -0.00768 0.00767 0.01036; energy -90835.303323
Co1 0.00038 -0.00038 -0.00046
Co2 -0.00552 0.00555 0.00804
Zn1 0.00060 0.00198 0.00047
Zn2 -0.00256 -0.00008 0.00051
Zn3 0.05614 -0.05584 -0.05604
Zn4 -0.00038 -0.00024 0.00022
Zn5 0.00004 -0.00042 0.00104
Zn6 0.00028 -0.00001 -0.00131
Ga1 -0.01472 -0.00270 0.00898
Ga2 0.00095 0.00147 -0.00263
Ga3 0.00198 0.00094 -0.00173
Ga4 0.00265 0.00108 -0.00221
Ga5 -0.00074 -0.00157 0.00082
Ga6 -0.00035 0.00250 -0.00362
Ga7 -0.02988 0.00671 0.02153
Ga8 -0.00097 -0.00138 0.00232
Ga9 -0.00556 -0.00003 -0.00841
Ga10 -0.00804 0.02862 0.01822
Ga11 -0.00020 0.00133 0.00294
Ga12 0.00143 -0.00049 0.00186
Ga13 -0.00155 -0.00214 -0.00176
Ga14 -0.00132 -0.00193 -0.00023
Ga15 0.00180 0.00028 0.00046
Ga16 0.00553 0.01672 0.01100

Zn3 moved by 0.00768 -0.00767 -0.01036; energy -90835.303330
Co1 -0.00053 0.00058 0.00046
Co2 0.00567 -0.00574 -0.00803
Zn1 -0.00008 -0.00249 -0.00048
Zn2 0.00205 0.00060 -0.00051
Zn3 -0.05589 0.05607 0.05598
Zn4 -0.00036 -0.00051 -0.00017
Zn5 -0.00038 0.00005 0.00144
Zn6 0.00006 0.00036 -0.00117
Ga1 0.01668 0.00536 -0.01133
Ga2 -0.00012 0.00187 -0.00162
Ga3 0.00141 -0.00004 -0.00253
Ga4 0.00033 0.00178 -0.00062
Ga5 -0.00199 -0.00138 0.00193
Ga6 -0.00048 -0.00601 0.00793
Ga7 0.02843 -0.00803 -0.01847
Ga8 -0.00196 -0.00134 0.00046
Ga9 0.00272 -0.00024 0.00326
Ga10 0.00727 -0.02939 -0.02211
Ga11 0.00053 0.00138 0.00216
Ga12 0.00124 0.00076 0.00323
Ga13 -0.00150 -0.00057 -0.00064
Ga14 -0.00138 -0.00110 -0.00219
Ga15 0.00104 0.00280 0.00202
Ga16 -0.00277 -0.01477 -0.00901

Zn3 moved by 0.00768 0.00768 -0.01034; energy -90835.303545
Co1 -0.00248 0.00375 -0.00377
Co2 0.00375 -0.00248 -0.00377
Zn1 0.00079 0.00105 -0.00052
Zn2 0.00105 0.00079 -0.00052
Zn3 -0.02817 -0.02817 0.05590
Zn4 -0.00042 -0.00042 -0.00008
Zn5 -0.00021 -0.00021 0.00081
Zn6 0.00004 0.00004 -0.00051
Ga1 0.01807 0.00323 -0.01224
Ga2 0.00044 0.00087 -0.00219
Ga3 0.00087 0.00044 -0.00219
Ga4 0.00323 0.01807 -0.01224
Ga5 -0.00063 -0.00213 0.00173
Ga6 -0.00757 0.01749 -0.01076
Ga7 0.01749 -0.00757 -0.01076
Ga8 -0.00213 -0.00063 0.00173
Ga9 -0.00736 0.00038 -0.00415
Ga10 0.00038 -0.00736 -0.00415
Ga11 0.00129 0.00049 0.00279
Ga12 0.00049 0.00129 0.00279
Ga13 -0.00181 -0.00004 -0.00189
Ga14 -0.00004 -0.00181 -0.00189
Ga15 0.00261 0.00032 0.00295
Ga16 0.00032 0.00261 0.00295

Zn3 moved by -0.00768 -0.00768 0.01034; energy -90835.303526
Co1 0.00235 -0.00357 0.00379
Co2 -0.00357 0.00235 0.00379
Zn1 -0.00028 -0.00160 0.00051
Zn2 -0.00160 -0.00028 0.00051
Zn3 0.02961 0.02961 -0.05601
Zn4 -0.00030 -0.00030 0.00012
Zn5 -0.00014 -0.00014 0.00166
Zn6 0.00026 0.00026 -0.00191
Ga1 -0.01644 -0.00031 0.01014
Ga2 0.00042 0.00249 -0.00207
Ga3 0.00249 0.00042 -0.00207
Ga4 -0.00031 -0.01644 0.01014
Ga5 -0.00208 -0.00080 0.00103
Ga6 0.00615 -0.02005 0.01453
Ga7 -0.02005 0.00615 0.01453
Ga8 -0.00080 -0.00208 0.00103
Ga9 0.00462 -0.00063 -0.00107
Ga10 -0.00063 0.00462 -0.00107
Ga11 -0.00096 0.00222 0.00230
Ga12 0.00222 -0.00096 0.00230
Ga13 -0.00122 -0.00265 -0.00054
Ga14 -0.00265 -0.00122 -0.00054
Ga15 0.00017 0.00275 -0.00054
Ga16 0.00275 0.00017 -0.00054

Zn5 moved by -0.00768 0.00767 0.01036; energy -90835.303659
Co1 0.00054 0.00594 0.00007
Co2 -0.00577 -0.00076 -0.00008
Zn1 -0.00008 0.00005 -0.00021
Zn2 0.00040 -0.00028 -0.00017
Zn3 0.00017 -0.00027 -0.00022
Zn4 0.00020 -0.00008 -0.00003
Zn5 0.03712 -0.03743 -0.02350
Zn6 0.00032 0.00006 -0.00157
Ga1 0.00247 0.00129 -0.00216
Ga2 -0.01912 0.00191 0.00805
Ga3 0.00152 0.00363 -0.00541
Ga4 0.00178 0.00204 -0.00100
Ga5 0.00103 -0.00261 0.00009
Ga6 -0.00057 -0.00272 0.00146
Ga7 -0.00253 -0.00019 0.00200
Ga8 -0.01782 -0.00403 0.00976
Ga9 -0.00175 0.01987 0.00781
Ga10 -0.00352 -0.00111 -0.00577
Ga11 -0.00009 0.00212 0.00238
Ga12 0.00245 0.00040 0.00190
Ga13 -0.00133 -0.00259 -0.00193
Ga14 -0.00206 -0.00178 -0.00095
Ga15 0.00405 0.01754 0.00962
Ga16 0.00261 -0.00100 -0.00016

Zn5 moved by 0.00768 -0.00767 -0.01036; energy -90835.303597
Co1 -0.00072 -0.00577 -0.00007
Co2 0.00596 0.00059 0.00008
Zn1 0.00058 -0.00055 0.00017
Zn2 -0.00086 0.00074 0.00010
Zn3 0.00056 0.00102 0.00019
Zn4 -0.00095 -0.00065 0.00010
Zn5 -0.03830 0.03794 0.02663
Zn6 0.00003 0.00030 -0.00092
Ga1 0.00024 0.00168 -0.00056
Ga2 0.02115 0.00139 -0.01290
Ga3 0.00188 -0.00287 0.00115
Ga4 0.00117 0.00069 -0.00174
Ga5 -0.00375 -0.00025 0.00262
Ga6 -0.00030 -0.00067 0.00279
Ga7 -0.00086 -0.00068 0.00225
Ga8 0.01415 0.00101 -0.00669
Ga9 -0.00086 -0.02136 -0.01351
Ga10 0.00333 -0.00163 0.00067
Ga11 0.00041 0.00060 0.00272
Ga12 0.00026 -0.00008 0.00319
Ga13 -0.00174 -0.00010 -0.00045
Ga14 -0.00064 -0.00127 -0.00143
Ga15 -0.00105 -0.01378 -0.00690
Ga16 0.00034 0.00370 0.00252

Zn5 moved by 0.00768 0.00768 -0.01034; energy -90835.303563
Co1 -0.00057 0.00572 0.00003
Co2 0.00572 -0.00057 0.00003
Zn1 0.00052 -0.00090 0.00016
Zn2 -0.00090 0.00052 0.00016
Zn3 0.00075 0.00075 0.00018
Zn4 -0.00097 -0.00097 0.00007
Zn5 -0.03764 -0.03764 0.02595
Zn6 0.00018 0.00018 -0.00091
Ga1 0.00043 0.00157 -0.00087
Ga2 0.01618 -0.00086 -0.01061
Ga3 -0.00086 0.01618 -0.01061
Ga4 0.00157 0.00043 -0.00087
Ga5 -0.00110 0.01862 -0.00887
Ga6 -0.00052 -0.00108 0.00199
Ga7 -0.00108 -0.00052 0.00199
Ga8 0.01862 -0.00110 -0.00887
Ga9 -0.00368 -0.00159 -0.00140
Ga10 -0.00159 -0.00368 -0.00140
Ga11 0.00007 0.00011 0.00345
Ga12 0.00011 0.00007 0.00345
Ga13 -0.00139 -0.00040 -0.00121
Ga14 -0.00040 -0.00139 -0.00121
Ga15 0.00142 0.00515 0.00468
Ga16 0.00515 0.00142 0.00468

Zn5 moved by -0.00768 -0.00768 0.01034; energy -90835.303690
Co1 0.00041 -0.00556 -0.00003
Co2 -0.00556 0.00041 -0.00003
Zn1 -0.00001 0.00041 -0.00018
Zn2 0.00041 -0.00001 -0.00018
Zn3 -0.00001 -0.00001 -0.00020
Zn4 0.00018 0.00018 0.00005
Zn5 0.03818 0.03818 -0.02411
Zn6 0.00017 0.00017 -0.00159
Ga1 0.00227 0.00139 -0.00187
Ga2 -0.01460 0.00393 0.00603
Ga3 0.00393 -0.01460 0.00603
Ga4 0.00139 0.00227 -0.00187
Ga5 -0.00168 -0.02278 0.01221
Ga6 -0.00035 -0.00227 0.00225
Ga7 -0.00227 -0.00035 0.00225
Ga8 -0.02278 -0.00168 0.01221
Ga9 0.00099 0.00138 -0.00366
Ga10 0.00138 0.00099 -0.00366
Ga11 0.00026 0.00259 0.00163
Ga12 0.00259 0.00026 0.00163
Ga13 -0.00168 -0.00227 -0.00118
Ga14 -0.00227 -0.00168 -0.00118
Ga15 0.00125 -0.00220 -0.00227
Ga16 -0.00220 0.00125 -0.00227

Ga1 moved by -0.00768 0.00767 0.01036; energy -90835.303290
Co1 0.00167 0.00068 -0.00062
Co2 -0.00941 0.04575 0.03236
Zn1 0.00086 0.00008 0.00023
Zn2 0.00448 0.00043 0.00105
Zn3 -0.01430 -0.00209 0.00933
Zn4 0.00006 -0.00156 0.00014
Zn5 0.00075 -0.00052 0.00041
Zn6 0.00210 0.00072 -0.00413
Ga1 0.05067 -0.07383 -0.06530
Ga2 -0.01555 0.01019 -0.00661
Ga3 0.00064 0.00074 -0.00149
Ga4 -0.01493 0.01680 -0.00360
Ga5 -0.00121 -0.00250 0.00072
Ga6 -0.00203 -0.00289 0.00447
Ga7 -0.00043 0.00132 0.00387
Ga8 0.00149 0.00095 0.00528
Ga9 -0.00353 -0.00086 -0.00316
Ga10 0.00554 0.00061 -0.00666
Ga11 0.00130 0.00073 0.00283
Ga12 -0.00330 -0.00383 0.02210
Ga13 -0.00240 -0.00127 -0.00139
Ga14 -0.00131 0.00258 -0.00175
Ga15 0.00060 0.00276 0.00474
Ga16 -0.00178 0.00503 0.00718

Ga1 moved by 0.00768 -0.00767 -0.01036; energy -90835.303209
Co1 -0.00183 -0.00052 0.00061
Co2 0.00923 -0.04276 -0.03034
Zn1 -0.00036 -0.00061 -0.00024
Zn2 -0.00482 0.00020 -0.00086
Zn3 0.01584 0.00311 -0.00980
Zn4 -0.00080 0.00082 -0.00008
Zn5 -0.00107 0.00018 0.00208
Zn6 -0.00173 -0.00018 0.00152
Ga1 -0.04850 0.07361 0.06034
Ga2 0.01577 -0.00645 0.00215
Ga3 0.00268 0.00015 -0.00277
Ga4 0.01872 -0.01490 0.00115
Ga5 -0.00152 -0.00045 0.00204
Ga6 0.00113 -0.00049 -0.00023
Ga7 -0.00292 -0.00210 0.00046
Ga8 -0.00437 -0.00368 -0.00252
Ga9 0.00084 0.00057 -0.00193
Ga10 -0.00584 -0.00336 0.00154
Ga11 -0.00098 0.00195 0.00228
Ga12 0.00583 0.00401 -0.01618
Ga13 -0.00068 -0.00148 -0.00099
Ga14 -0.00140 -0.00559 -0.00073
Ga15 0.00203 0.00035 -0.00268
Ga16 0.00474 -0.00238 -0.00483

Ga1 moved by 0.00767 -0.00768 0.01036; energy -90835.303415
Co1 0.00002 -0.00009 -0.00078
Co2 0.00351 -0.00802 -0.00148
Zn1 0.00050 0.00014 -0.00049
Zn2 0.01981 0.00991 0.01347
Zn3 -0.00082 0.00156 -0.00018
Zn4 0.00095 0.00057 0.00032
Zn5 0.00011 -0.00022 0.00165
Zn6 -0.00500 -0.01658 0.00872
Ga1 -0.04404 0.04551 -0.03837
Ga2 0.01476 -0.00701 -0.00398
Ga3 0.00238 -0.00082 -0.00004
Ga4 0.02023 -0.01326 -0.00377
Ga5 -0.00166 -0.00074 0.00081
Ga6 -0.00150 -0.00290 0.00381
Ga7 -0.00261 0.00015 0.00110
Ga8 0.00077 -0.00118 0.00330
Ga9 0.00141 0.00014 -0.00297
Ga10 -0.00355 -0.00304 -0.00485
Ga11 0.00313 -0.00218 0.00638
Ga12 -0.00403 -0.00030 0.01127
Ga13 -0.00136 -0.00088 -0.00197
Ga14 -0.00133 -0.00395 -0.00053
Ga15 -0.00192 0.00123 0.00829
Ga16 0.00024 0.00195 0.00026

Ga1 moved by -0.00767 0.00768 -0.01036; energy -90835.303614
Co1 -0.00014 0.00026 0.00075
Co2 -0.00317 0.00741 0.00119
Zn1 0.00002 -0.00065 0.00049
Zn2 -0.02115 -0.00990 -0.01393
Zn3 0.00139 -0.00085 0.00022
Zn4 -0.00165 -0.00126 -0.00021
Zn5 -0.00043 -0.00013 0.00083
Zn6 0.00506 0.01619 -0.01086
Ga1 0.04764 -0.04040 0.03613
Ga2 -0.01448 0.01069 -0.00014
Ga3 0.00096 0.00175 -0.00418
Ga4 -0.01645 0.01517 0.00081
Ga5 -0.00105 -0.00221 0.00193
Ga6 0.00060 -0.00046 0.00044
Ga7 -0.00076 -0.00105 0.00311
Ga8 -0.00368 -0.00156 -0.00056
Ga9 -0.00411 -0.00047 -0.00208
Ga10 0.00323 0.00027 -0.00022
Ga11 -0.00280 0.00487 -0.00130
Ga12 0.00655 0.00064 -0.00599
Ga13 -0.00167 -0.00181 -0.00041
Ga14 -0.00140 0.00093 -0.00188
Ga15 0.00469 0.00179 -0.00627
Ga16 0.00279 0.00076 0.00214

Ga1 moved by 0.00768 0.00768 -0.01034; energy -90835.303648
Co1 -0.00101 -0.00149 0.00037
Co2 0.00048 -0.00383 -0.00434
Zn1 -0.00097 -0.00003 0.00048
Zn2 0.00253 0.00085 0.00488
Zn3 0.01891 0.00071 -0.01202
Zn4 -0.00096 0.00007 0.00022
Zn5 -0.00069 0.00008 0.00217
Zn6 0.00295 0.01869 -0.01087
Ga1 -0.03457 -0.02690 0.03850
Ga2 0.00193 -0.00176 0.00057
Ga3 0.00311 0.00134 -0.00369
Ga4 -0.00200 0.00047 0.00214
Ga5 -0.00125 -0.00194 0.00181
Ga6 0.00204 0.00091 -0.00282
Ga7 -0.00368 -0.00054 0.00237
Ga8 -0.00229 -0.00229 0.00129
Ga9 0.00112 -0.00038 -0.00166
Ga10 0.00838 0.01258 0.00039
Ga11 -0.00159 0.00370 0.00052
Ga12 0.00576 0.00063 -0.01305
Ga13 -0.00106 -0.00078 -0.00073
Ga14 -0.00239 -0.00003 -0.00182
Ga15 0.00172 0.00151 -0.00352
Ga16 0.00352 -0.00157 -0.00118

Ga1 moved by -0.00768 -0.00768 0.01034; energy -90835.303540
Co1 0.00091 0.00166 -0.00041
Co2 -0.00024 0.00338 0.00407
Zn1 0.00149 -0.00049 -0.00049
Zn2 -0.00289 -0.00024 -0.00483
Zn3 -0.01710 0.00003 0.01135
Zn4 0.00023 -0.00079 -0.00015
Zn5 0.00035 -0.00041 0.00034
Zn6 -0.00264 -0.01945 0.00890
Ga1 0.03598 0.03047 -0.04138
Ga2 -0.00094 0.00507 -0.00486
Ga3 0.00021 -0.00048 -0.00056
Ga4 0.00486 0.00234 -0.00484
Ga5 -0.00148 -0.00101 0.00092
Ga6 -0.00301 -0.00424 0.00702
Ga7 0.00026 -0.00034 0.00186
Ga8 -0.00065 -0.00046 0.00143
Ga9 -0.00381 0.00007 -0.00341
Ga10 -0.00837 -0.01469 -0.00528
Ga11 0.00192 -0.00101 0.00458
Ga12 -0.00322 -0.00020 0.01888
Ga13 -0.00200 -0.00193 -0.00168
Ga14 -0.00031 -0.00303 -0.00059
Ga15 0.00091 0.00151 0.00559
Ga16 -0.00047 0.00425 0.00355

Ga2 moved by -0.00768 0.00767 0.01036; energy -90835.303497
Co1 0.00129 -0.00091 -0.00042
Co2 0.00344 0.00023 0.00383
Zn1 -0.00023 -0.00069 -0.00019
Zn2 -0.00064 0.01772 0.01127
Zn3 0.00008 -0.00080 -0.00044
Zn4 -0.00079 0.00204 -0.00480
Zn5 -0.01916 0.00259 0.01139
Zn6 -0.00019 -0.00047 -0.00237
Ga1 -0.01196 0.00976 -0.00422
Ga2 0.02924 -0.03251 -0.04197
Ga3 0.00106 0.00077 -0.00249
Ga4 0.00046 0.00300 0.00024
Ga5 -0.00361 -0.00301 0.00347
Ga6 0.00005 -0.00187 0.00189
Ga7 0.00120 0.00166 0.00462
Ga8 -0.00132 -0.00355 0.00097
Ga9 -0.00050 -0.00370 -0.00620
Ga10 -0.00168 -0.00227 -0.00207
Ga11 0.00016 0.00175 0.00680
Ga12 0.00256 -0.00054 0.00274
Ga13 -0.00109 0.00102 -0.00184
Ga14 0.00168 -0.00006 -0.00364
Ga15 -0.00095 0.00398 0.00614
Ga16 0.00090 0.00588 0.01730

Ga2 moved by 0.00768 -0.00767 -0.01036; energy -90835.303699
Co1 -0.00147 0.00102 0.00036
Co2 -0.00354 -0.00047 -0.00411
Zn1 0.00075 0.00017 0.00020
Zn2 0.00014 -0.01829 -0.01189
Zn3 0.00064 0.00151 0.00037
Zn4 0.00017 -0.00292 0.00492
Zn5 0.01774 -0.00291 -0.00836
Zn6 0.00055 0.00081 -0.00012
Ga1 0.01528 -0.00713 0.00170
Ga2 -0.02782 0.03723 0.03760
Ga3 0.00231 0.00010 -0.00177
Ga4 0.00249 -0.00021 -0.00298
Ga5 0.00088 0.00004 -0.00072
Ga6 -0.00092 -0.00151 0.00234
Ga7 -0.00460 -0.00253 -0.00040
Ga8 -0.00163 0.00086 0.00175
Ga9 -0.00211 0.00347 0.00114
Ga10 0.00135 -0.00042 -0.00303
Ga11 0.00011 0.00103 -0.00204
Ga12 0.00012 0.00085 0.00234
Ga13 -0.00198 -0.00372 -0.00052
Ga14 -0.00444 -0.00312 0.00121
Ga15 0.00368 -0.00081 -0.00380
Ga16 0.00229 -0.00304 -0.01417

Ga2 moved by 0.00767 -0.00768 0.01036; energy -90835.303371
Co1 -0.00133 -0.00085 -0.00117
Co2 0.03350 0.00609 0.02594
Zn1 0.00040 -0.00145 0.00062
Zn2 -0.00129 -0.00152 -0.00235
Zn3 0.00111 0.00076 0.00027
Zn4 0.00979 -0.02677 0.01846
Zn5 0.00266 -0.00004 -0.00143
Zn6 0.00019 -0.00028 -0.00093
Ga1 0.01638 -0.00940 -0.00480
Ga2 -0.05971 0.03194 -0.06193
Ga3 0.00274 0.00042 -0.00255
Ga4 0.00123 0.00045 -0.00025
Ga5 -0.00349 -0.00344 0.00331
Ga6 -0.00122 -0.00166 0.00179
Ga7 -0.00032 0.00196 0.00478
Ga8 0.00101 -0.00018 0.00247
Ga9 -0.00082 0.00130 -0.00332
Ga10 0.00296 -0.00046 -0.00322
Ga11 0.00151 0.00478 0.00899
Ga12 0.00311 -0.00429 0.00836
Ga13 -0.00220 -0.00406 -0.00167
Ga14 -0.00520 -0.00171 -0.00501
Ga15 0.00142 0.00162 0.00027
Ga16 -0.00242 0.00679 0.01339

Ga2 moved by -0.00767 0.00768 -0.01036; energy -90835.303406
Co1 0.00119 0.00105 0.00109
Co2 -0.03150 -0.00554 -0.02485
Zn1 0.00012 0.00092 -0.00060
Zn2 0.00080 0.00220 0.00244
Zn3 -0.00038 -0.00002 -0.00032
Zn4 -0.01099 0.02797 -0.01971
Zn5 -0.00289 -0.00035 0.00393
Zn6 0.00014 0.00059 -0.00160
Ga1 -0.01302 0.01195 0.00188
Ga2 0.05837 -0.03119 0.05798
Ga3 0.00064 0.00045 -0.00168
Ga4 0.00171 0.00231 -0.00246
Ga5 0.00076 0.00046 -0.00058
Ga6 0.00036 -0.00173 0.00247
Ga7 -0.00308 -0.00276 -0.00050
Ga8 -0.00396 -0.00257 0.00030
Ga9 -0.00172 -0.00144 -0.00176
Ga10 -0.00326 -0.00224 -0.00192
Ga11 -0.00113 -0.00210 -0.00429
Ga12 -0.00041 0.00451 -0.00315
Ga13 -0.00085 0.00136 -0.00069
Ga14 0.00244 -0.00142 0.00262
Ga15 0.00130 0.00143 0.00212
Ga16 0.00539 -0.00385 -0.01072

Ga2 moved by 0.00768 0.00768 -0.01034; energy -90835.303612
Co1 0.00030 0.00037 0.00091
Co2 0.00767 0.00305 0.00141
Zn1 -0.00060 0.00097 -0.00032
Zn2 -0.00152 -0.00078 0.00050
Zn3 0.00013 0.00050 0.00044
Zn4 -0.01049 0.02060 -0.01378
Zn5 0.01533 -0.00492 -0.00838
Zn6 0.00031 0.00037 -0.00151
Ga1 0.00268 -0.00207 0.00120
Ga2 -0.04127 -0.04454 0.03534
Ga3 0.00112 0.00058 -0.00145
Ga4 0.00295 0.00193 -0.00320
Ga5 0.00224 0.00142 -0.00252
Ga6 -0.00088 -0.00168 0.00224
Ga7 -0.00212 -0.00158 0.00280
Ga8 -0.00236 -0.00205 0.00198
Ga9 0.01260 0.01806 -0.00047
Ga10 0.00259 -0.00127 -0.00279
Ga11 0.00013 -0.00199 -0.00534
Ga12 0.00096 0.00187 0.00067
Ga13 -0.00170 0.00136 -0.00058
Ga14 0.00747 0.01285 0.00086
Ga15 0.00241 0.00074 -0.00070
Ga16 0.00204 -0.00378 -0.00733

Ga2 moved by -0.00768 -0.00768 0.01034; energy -90835.303415
Co1 -0.00048 -0.00026 -0.00095
Co2 -0.00792 -0.00339 -0.00169
Zn1 0.00112 -0.00149 0.00036
Zn2 0.00101 0.00144 -0.00041
Zn3 0.00061 0.00021 -0.00049
Zn4 0.00927 -0.02050 0.01336
Zn5 -0.01641 0.00485 0.01125
Zn6 0.00004 -0.00004 -0.00101
Ga1 -0.00003 0.00502 -0.00392
Ga2 0.04430 0.04707 -0.03910
Ga3 0.00225 0.00028 -0.00279
Ga4 0.00006 0.00082 0.00047
Ga5 -0.00495 -0.00437 0.00525
Ga6 0.00001 -0.00169 0.00201
Ga7 -0.00124 0.00073 0.00146
Ga8 -0.00061 -0.00067 0.00073
Ga9 -0.01612 -0.01921 -0.00483
Ga10 -0.00288 -0.00139 -0.00231
Ga11 0.00014 0.00461 0.01007
Ga12 0.00172 -0.00159 0.00442
Ga13 -0.00136 -0.00406 -0.00179
Ga14 -0.00986 -0.01533 -0.00315
Ga15 0.00029 0.00233 0.00310
Ga16 0.00103 0.00664 0.00993

Ga9 moved by -0.00768 0.00767 0.01036; energy -90835.303521
Co1 -0.00040 -0.00308 0.00393
Co2 0.00123 -0.00170 -0.00043
Zn1 0.00073 0.00023 -0.00028
Zn2 -0.01737 0.00046 0.01128
Zn3 -0.00207 0.00071 -0.00485
Zn4 0.00090 -0.00002 -0.00052
Zn5 -0.00303 0.01927 0.01169
Zn6 0.00075 0.00049 -0.00235
Ga1 -0.00092 0.00104 -0.00226
Ga2 0.00392 0.00057 -0.00562
Ga3 0.00289 0.00228 -0.00161
Ga4 -0.00010 -0.00176 -0.00387
Ga5 -0.00601 -0.00112 0.01765
Ga6 0.00016 -0.00271 0.00209
Ga7 -0.00247 -0.00055 0.00658
Ga8 -0.00390 0.00103 0.00645
Ga9 0.03337 -0.02964 -0.04262
Ga10 -0.00080 -0.00079 -0.00298
Ga11 -0.00176 -0.00107 0.00494
Ga12 0.00122 -0.00028 0.00234
Ga13 -0.01007 0.01209 -0.00395
Ga14 -0.00281 -0.00044 0.00033
Ga15 0.00316 0.00141 0.00094
Ga16 0.00338 0.00357 0.00310

Ga9 moved by 0.00768 -0.00767 -0.01036; energy -90835.303661
Co1 0.00030 0.00353 -0.00420
Co2 -0.00098 0.00153 0.00038
Zn1 -0.00021 -0.00075 0.00029
Zn2 0.01793 0.00003 -0.01190
Zn3 0.00295 -0.00009 0.00485
Zn4 -0.00161 -0.00069 0.00056
Zn5 0.00264 -0.01853 -0.00863
Zn6 -0.00040 -0.00016 -0.00015
Ga1 0.00365 0.00191 -0.00046
Ga2 -0.00315 0.00272 0.00140
Ga3 0.00048 -0.00139 -0.00265
Ga4 0.00317 0.00453 0.00109
Ga5 0.00315 -0.00195 -0.01417
Ga6 -0.00102 -0.00065 0.00212
Ga7 -0.00099 -0.00028 -0.00266
Ga8 0.00084 -0.00379 -0.00377
Ga9 -0.03738 0.02874 0.03736
Ga10 0.00047 -0.00190 -0.00212
Ga11 0.00208 0.00380 0.00012
Ga12 0.00147 0.00061 0.00275
Ga13 0.00734 -0.01540 0.00177
Ga14 0.00005 -0.00261 -0.00273
Ga15 -0.00051 0.00165 0.00143
Ga16 -0.00030 -0.00087 -0.00070

Ga9 moved by 0.00767 -0.00768 0.01036; energy -90835.303351
Co1 -0.00603 -0.03342 0.02590
Co2 0.00098 0.00119 -0.00100
Zn1 0.00152 -0.00045 0.00050
Zn2 0.00134 0.00147 -0.00224
Zn3 0.02702 -0.00977 0.01849
Zn4 -0.00077 -0.00129 0.00027
Zn5 -0.00014 -0.00323 -0.00147
Zn6 0.00062 0.00021 -0.00098
Ga1 0.00422 0.00227 -0.00151
Ga2 -0.00131 0.00066 -0.00305
Ga3 0.00080 -0.00263 -0.00284
Ga4 0.00144 0.00525 -0.00530
Ga5 -0.00681 0.00242 0.01336
Ga6 0.00424 -0.00292 0.00815
Ga7 -0.00538 -0.00178 0.00836
Ga8 -0.00149 -0.00134 0.00037
Ga9 -0.03150 0.06067 -0.06210
Ga10 -0.00007 -0.00266 -0.00313
Ga11 -0.00235 0.00010 0.00549
Ga12 0.00104 0.00061 0.00200
Ga13 0.00950 -0.01648 -0.00480
Ga14 -0.00042 -0.00109 -0.00002
Ga15 0.00009 -0.00127 0.00229
Ga16 0.00345 0.00350 0.00325

Ga9 moved by -0.00767 0.00768 -0.01036; energy -90835.303424
Co1 0.00514 0.03175 -0.02481
Co2 -0.00083 -0.00140 0.00093
Zn1 -0.00100 -0.00007 -0.00048
Zn2 -0.00201 -0.00097 0.00232
Zn3 -0.02823 0.01097 -0.01985
Zn4 0.00003 0.00057 -0.00021
Zn5 -0.00017 0.00276 0.00397
Zn6 -0.00023 0.00015 -0.00155
Ga1 -0.00149 0.00070 -0.00118
Ga2 0.00201 0.00256 -0.00118
Ga3 0.00257 0.00348 -0.00146
Ga4 0.00160 -0.00246 0.00256
Ga5 0.00385 -0.00528 -0.01035
Ga6 -0.00503 -0.00045 -0.00379
Ga7 0.00202 0.00085 -0.00451
Ga8 -0.00147 -0.00141 0.00236
Ga9 0.03141 -0.05878 0.05731
Ga10 -0.00025 -0.00004 -0.00195
Ga11 0.00260 0.00262 -0.00037
Ga12 0.00168 -0.00030 0.00310
Ga13 -0.01214 0.01315 0.00222
Ga14 -0.00231 -0.00195 -0.00233
Ga15 0.00264 0.00433 0.00012
Ga16 -0.00036 -0.00080 -0.00086

Ga9 moved by 0.00768 0.00768 -0.01034; energy -90835.303281
Co1 0.00883 0.04227 -0.02998
Co2 -0.00159 0.00051 0.00064
Zn1 -0.00027 -0.00139 0.00004
Zn2 0.01503 -0.00258 -0.00987
Zn3 -0.00416 0.00052 -0.00067
Zn4 -0.00086 -0.00019 -0.00017
Zn5 -0.00226 -0.00004 0.00378
Zn6 -0.00072 0.00000 -0.00017
Ga1 0.00374 0.00096 -0.00077
Ga2 0.01733 0.01823 -0.00011
Ga3 0.00170 0.00442 -0.00150
Ga4 0.01687 0.00931 0.00272
Ga5 0.00308 -0.00532 -0.01736
Ga6 -0.00365 0.00039 -0.00163
Ga7 -0.00097 0.00099 -0.00166
Ga8 0.00027 -0.00257 -0.00070
Ga9 -0.05090 -0.07222 0.05889
Ga10 0.00029 -0.00133 -0.00252
Ga11 0.00354 0.00475 -0.00314
Ga12 0.00146 -0.00032 0.00276
Ga13 -0.00727 0.00126 0.00255
Ga14 -0.00022 -0.00165 -0.00190
Ga15 -0.00017 0.00343 -0.00036
Ga16 0.00091 0.00057 0.00112

Ga9 moved by -0.00768 -0.00768 0.01034; energy -90835.303221
Co1 -0.00935 -0.04524 0.03198
Co2 0.00177 -0.00067 -0.00066
Zn1 0.00076 0.00089 -0.00003
Zn2 -0.01473 0.00279 0.00945
Zn3 0.00505 0.00010 0.00080
Zn4 0.00013 -0.00052 0.00021
Zn5 0.00192 -0.00050 -0.00139
Zn6 0.00110 0.00035 -0.00236
Ga1 -0.00100 0.00197 -0.00196
Ga2 -0.01562 -0.01400 -0.00387
Ga3 0.00167 -0.00359 -0.00283
Ga4 -0.01454 -0.00694 -0.00565
Ga5 -0.00597 0.00251 0.02094
Ga6 0.00286 -0.00376 0.00589
Ga7 -0.00248 -0.00191 0.00557
Ga8 -0.00324 -0.00017 0.00343
Ga9 0.04761 0.07499 -0.06615
Ga10 -0.00064 -0.00133 -0.00256
Ga11 -0.00330 -0.00202 0.00819
Ga12 0.00125 0.00064 0.00233
Ga13 0.00424 -0.00388 -0.00497
Ga14 -0.00253 -0.00144 -0.00050
Ga15 0.00289 -0.00044 0.00283
Ga16 0.00215 0.00215 0.00130

Ga13 moved by -0.00768 0.00767 0.01036; energy -90835.303267
Co1 -0.04610 0.00924 0.03230
Co2 -0.00056 -0.00170 -0.00062
Zn1 0.00019 -0.00101 0.00036
Zn2 -0.00077 -0.00438 0.00106
Zn3 0.00160 -0.00005 0.00007
Zn4 0.00217 0.01416 0.00934
Zn5 0.00015 -0.00103 0.00029
Zn6 -0.00036 -0.00193 -0.00400
Ga1 0.00139 0.00222 -0.00138
Ga2 0.00093 0.00406 -0.00273
Ga3 -0.00051 -0.00534 -0.00606
Ga4 -0.00259 0.00138 -0.00190
Ga5 -0.00509 0.00205 0.00716
Ga6 0.00368 0.00288 0.02176
Ga7 -0.00104 -0.00144 0.00240
Ga8 -0.00284 -0.00080 0.00487
Ga9 -0.01001 0.01616 -0.00701
Ga10 -0.00025 -0.00013 -0.00195
Ga11 -0.00188 0.00003 0.00429
Ga12 0.00271 0.00151 0.00476
Ga13 0.07474 -0.05101 -0.06531
Ga14 -0.01720 0.01508 -0.00313
Ga15 -0.00081 -0.00121 0.00480
Ga16 0.00245 0.00127 0.00063

Ga13 moved by 0.00768 -0.00767 -0.01036; energy -90835.303217
Co1 0.04276 -0.00873 -0.03028
Co2 0.00075 0.00152 0.00061
Zn1 0.00034 0.00050 -0.00037
Zn2 0.00015 0.00472 -0.00086
Zn3 -0.00086 0.00078 -0.00012
Zn4 -0.00319 -0.01570 -0.00970
Zn5 -0.00049 0.00065 0.00219
Zn6 0.00051 0.00225 0.00139
Ga1 0.00138 0.00078 -0.00135
Ga2 -0.00008 -0.00068 -0.00150
Ga3 0.00395 0.00620 0.00178
Ga4 0.00551 0.00136 -0.00091
Ga5 0.00241 -0.00491 -0.00445
Ga6 -0.00442 -0.00611 -0.01669
Ga7 -0.00233 0.00056 0.00187
Ga8 -0.00018 -0.00186 -0.00247
Ga9 0.00695 -0.01584 0.00171
Ga10 -0.00011 -0.00252 -0.00314
Ga11 0.00211 0.00265 0.00088
Ga12 -0.00002 -0.00115 0.00034
Ga13 -0.07464 0.04889 0.06070
Ga14 0.01534 -0.01898 0.00101
Ga15 0.00352 0.00420 -0.00239
Ga16 0.00061 0.00143 0.00177

Ga13 moved by 0.00767 -0.00768 0.01036; energy -90835.303409
Co1 0.00770 -0.00312 -0.00151
Co2 0.00049 -0.00039 -0.00083
Zn1 -0.00023 -0.00048 -0.00044
Zn2 -0.00959 -0.01989 0.01336
Zn3 -0.00048 -0.00091 0.00032
Zn4 -0.00174 0.00062 -0.00022
Zn5 -0.00019 -0.00037 0.00170
Zn6 0.01680 0.00529 0.00854
Ga1 0.00095 0.00111 -0.00233
Ga2 0.00010 -0.00075 -0.00264
Ga3 0.00338 0.00376 -0.00443
Ga4 0.00399 0.00145 -0.00071
Ga5 -0.00208 -0.00003 0.00063
Ga6 0.00010 0.00346 0.01080
Ga7 0.00180 -0.00326 0.00590
Ga8 -0.00128 0.00174 0.00852
Ga9 0.00733 -0.01464 -0.00448
Ga10 0.00100 -0.00191 -0.00045
Ga11 -0.00032 0.00197 0.00166
Ga12 0.00263 0.00129 0.00430
Ga13 -0.04576 0.04480 -0.03811
Ga14 0.01374 -0.02083 -0.00357
Ga15 0.00087 -0.00044 0.00331
Ga16 0.00080 0.00152 0.00070

Ga13 moved by -0.00767 0.00768 -0.01036; energy -90835.303613
Co1 -0.00744 0.00313 0.00123
Co2 -0.00030 0.00016 0.00081
Zn1 0.00073 -0.00004 0.00044
Zn2 0.00959 0.02122 -0.01383
Zn3 0.00117 0.00161 -0.00032
Zn4 0.00103 -0.00119 0.00037
Zn5 -0.00016 -0.00001 0.00078
Zn6 -0.01572 -0.00465 -0.01069
Ga1 0.00177 0.00181 -0.00040
Ga2 0.00079 0.00413 -0.00157
Ga3 0.00006 -0.00288 0.00021
Ga4 -0.00107 0.00131 -0.00204
Ga5 -0.00066 -0.00290 0.00210
Ga6 -0.00100 -0.00666 -0.00634
Ga7 -0.00518 0.00238 -0.00166
Ga8 -0.00164 -0.00455 -0.00614
Ga9 -0.01033 0.01491 -0.00047
Ga10 -0.00138 -0.00075 -0.00462
Ga11 0.00067 0.00072 0.00340
Ga12 0.00006 -0.00094 0.00080
Ga13 0.04055 -0.04836 0.03621
Ga14 -0.01561 0.01694 0.00096
Ga15 0.00184 0.00346 -0.00092
Ga16 0.00225 0.00116 0.00170

Ga13 moved by 0.00768 0.00768 -0.01034; energy -90835.303391
Co1 0.03211 -0.00516 -0.02516
Co2 -0.00116 0.00100 0.00090
Zn1 0.00112 -0.00067 -0.00032
Zn2 0.01040 0.02898 -0.01999
Zn3 0.00047 0.00130 -0.00067
Zn4 -0.00146 0.00175 0.00251
Zn5 -0.00027 0.00033 0.00074
Zn6 0.00320 -0.00002 0.00160
Ga1 0.00239 0.00144 -0.00093
Ga2 -0.00006 0.00441 -0.00174
Ga3 0.01534 0.01085 0.00114
Ga4 0.00453 0.00035 -0.00084
Ga5 0.00008 -0.00413 -0.00123
Ga6 -0.00434 -0.00682 -0.00970
Ga7 -0.00359 0.00166 0.00019
Ga8 -0.00049 -0.00479 -0.00547
Ga9 -0.00509 0.00011 0.00102
Ga10 -0.00036 -0.00043 -0.00348
Ga11 0.00247 -0.00016 0.00126
Ga12 0.00134 0.00026 0.00358
Ga13 -0.05996 -0.03412 0.05937
Ga14 -0.00075 -0.00312 -0.00031
Ga15 0.00306 0.00542 -0.00430
Ga16 0.00101 0.00156 0.00184

Ga13 moved by -0.00768 -0.00768 0.01034; energy -90835.303378
Co1 -0.03414 0.00606 0.02627
Co2 0.00129 -0.00115 -0.00095
Zn1 -0.00061 0.00018 0.00034
Zn2 -0.01042 -0.02654 0.01868
Zn3 0.00024 -0.00059 0.00063
Zn4 0.00072 -0.00231 -0.00238
Zn5 -0.00008 -0.00073 0.00173
Zn6 -0.00296 0.00033 -0.00409
Ga1 0.00032 0.00153 -0.00180
Ga2 0.00094 -0.00102 -0.00247
Ga3 -0.01257 -0.01038 -0.00558
Ga4 -0.00158 0.00238 -0.00195
Ga5 -0.00278 0.00125 0.00401
Ga6 0.00355 0.00367 0.01422
Ga7 0.00021 -0.00257 0.00406
Ga8 -0.00252 0.00205 0.00781
Ga9 0.00244 -0.00052 -0.00611
Ga10 0.00005 -0.00225 -0.00157
Ga11 -0.00214 0.00283 0.00385
Ga12 0.00135 0.00005 0.00151
Ga13 0.05912 0.02880 -0.06150
Ga14 -0.00210 0.00025 -0.00208
Ga15 -0.00036 -0.00244 0.00681
Ga16 0.00205 0.00113 0.00057
```

The force constants are Φ(iα, jβ) = −ΔF(jβ)/Δu(iα), with the forces at rest taken off. In the first cell the force on Co1 changes by -0.18724 eV/Å along its shift, so its spring that way is 0.18724/0.015 = 12.483 eV/Å² from this one sense. The two senses are averaged, and symmetry supplies the other atoms.

An exact Φ is symmetric, and each row sums to zero over the atoms, since moving the whole crystal costs nothing. The raw one is asymmetric by 0.00021 eV/Å² in root mean square and 0.0013 at most, and its sums miss zero by up to 2.4e-05. Both faults were taken out. That repair, weighted by the masses and applied to a mode's eigenvector, measures the mode's noise, which is taken as no less than the root-mean-square asymmetry divided by the mode's mean mass, weighted by the squared displacements. For the lowest mode its size is 5.74e-06 eV/Å²/amu, which is worth 521.47 × √5.74e-06 = 1.2 cm⁻¹. A mode whose frequency is under its own noise can't be told from zero.

Each site's own block of Φ gives the springs that hold it when all other atoms stand still, and the frequencies at which it would rattle alone:

| Site | Atoms | Principal springs (eV/Å²) | Lone frequencies (cm⁻¹) |
| --- | --- | --- | --- |
| Co1 | 2 | 12.40 12.56 12.61 | 239 241 241 |
| Zn1 | 2 | 3.74 5.43 7.34 | 125 150 175 |
| Zn3 | 2 | 3.76 5.41 7.30 | 125 150 174 |
| Zn5 | 2 | 2.42 4.91 4.94 | 100 143 143 |
| Ga1 | 4 | 3.92 5.04 7.82 | 124 140 175 |
| Ga2 | 4 | 3.91 5.02 7.77 | 123 140 174 |
| Ga9 | 4 | 3.94 5.02 7.81 | 124 140 175 |
| Ga13 | 4 | 3.88 5.06 7.89 | 123 140 175 |

### The modes

Dividing Φ by the square roots of the two masses gives the dynamical matrix, whose eigenvalues are the squared frequencies. Three are the crystal's rigid translations, which leaves 69 optical modes. The matrix was first split by the point group's representations, so that each mode has a label however close two frequencies lie. By symmetry the optical modes are 18Ag + 18Bg, allowed in Raman spectra alone; 15Au + 18Bu, allowed in infrared spectra alone.

For the highest mode the eigenvalue is 0.2830 eV/Å²/amu, and 521.47 × √0.2830 = 277.4 cm⁻¹. The number of atoms that take part is the inverse of the sum of the squares of their shares of the kinetic energy.

| Mode | cm⁻¹ | THz | Symmetry | Allowed in | Atoms taking part | Kinetic energy and motion |
| --- | --- | --- | --- | --- | --- | --- |
| 1 | 24.3 | 0.73 | Ag | Raman | 8.8 | Zn 50%, Ga 50% |
| 2 | 31.7 | 0.95 | Bg | Raman | 21.3 | Ga 67%, Zn 18% |
| 3 | 55.6 | 1.67 | Ag | Raman | 13.0 | Ga 51%, Zn 49% |
| 4 | 57.1 | 1.71 | Bg | Raman | 17.6 | Ga 57%, Zn 32% |
| 5 | 58.3 | 1.75 | Ag | Raman | 17.8 | Ga 58%, Zn 31% |
| 6 | 70.4 | 2.11 | Bu | infrared | 6.5 | Zn 60%, Ga 36% |
| 7 | 78.1 | 2.34 | Bg | Raman | 17.3 | Ga 65%, Zn 35% |
| 8 | 78.3 | 2.35 | Ag | Raman | 14.3 | Ga 63%, Zn 37% |
| 9 | 78.7 | 2.36 | Bg | Raman | 13.7 | Ga 65%, Zn 34% |
| 10 | 84.7 | 2.54 | Ag | Raman | 16.6 | Ga 91% |
| 11 | 85.3 | 2.56 | Bg | Raman | 15.8 | Ga 89% |
| 12 | 85.6 | 2.57 | Au | infrared | 16.0 | Ga 100% |
| 13 | 88.1 | 2.64 | Au | infrared | 13.6 | Ga 51%, Zn 49% |
| 14 | 88.4 | 2.65 | Bg | Raman | 17.1 | Ga 97% |
| 15 | 88.8 | 2.66 | Bu | infrared | 14.2 | Zn 52%, Ga 48% |
| 16 | 89.1 | 2.67 | Bu | infrared | 15.0 | Ga 50%, Zn 50% |
| 17 | 92.9 | 2.79 | Ag | Raman | 10.5 | Zn 74%, Ga 26% |
| 18 | 93.2 | 2.79 | Au | infrared | 9.8 | Ga 49%, Zn 44% |
| 19 | 93.7 | 2.81 | Bu | infrared | 9.4 | Ga 49%, Zn 44% |
| 20 | 98.5 | 2.95 | Bg | Raman | 18.3 | Ga 92% |
| 21 | 104.5 | 3.13 | Au | infrared | 16.0 | Ga 100% |
| 22 | 109.8 | 3.29 | Bu | infrared | 17.5 | Ga 84% |
| 23 | 110.3 | 3.31 | Au | infrared | 17.5 | Ga 86% |
| 24 | 113.8 | 3.41 | Bu | infrared | 15.3 | Ga 73%, Zn 26% |
| 25 | 117.2 | 3.51 | Bg | Raman | 16.5 | Ga 97% |
| 26 | 117.9 | 3.53 | Ag | Raman | 16.5 | Ga 97% |
| 27 | 127.9 | 3.83 | Au | infrared | 16.0 | Ga 100% |
| 28 | 132.3 | 3.97 | Au | infrared | 16.0 | Ga 100% |
| 29 | 138.7 | 4.16 | Bu | infrared | 16.1 | Ga 99% |
| 30 | 139.7 | 4.19 | Bu | infrared | 17.9 | Ga 68%, Zn 30% |
| 31 | 139.8 | 4.19 | Bg | Raman | 19.4 | Ga 86% |
| 32 | 139.9 | 4.20 | Ag | Raman | 19.4 | Ga 78%, Co 15% |
| 33 | 140.4 | 4.21 | Bg | Raman | 19.3 | Ga 78% |
| 34 | 140.6 | 4.22 | Au | infrared | 17.6 | Ga 66%, Zn 33% |
| 35 | 148.3 | 4.45 | Au | infrared | 15.8 | Ga 100% |
| 36 | 151.0 | 4.53 | Au | infrared | 14.6 | Ga 86% |
| 37 | 151.2 | 4.53 | Bg | Raman | 15.9 | Ga 100% |
| 38 | 151.6 | 4.54 | Bu | infrared | 14.9 | Ga 83%, Zn 15% |
| 39 | 152.1 | 4.56 | Ag | Raman | 15.1 | Zn 54%, Ga 46% |
| 40 | 163.6 | 4.90 | Ag | Raman | 14.1 | Ga 55%, Zn 45% |
| 41 | 167.1 | 5.01 | Ag | Raman | 14.9 | Ga 75%, Zn 25% |
| 42 | 167.4 | 5.02 | Bg | Raman | 15.1 | Ga 75%, Zn 25% |
| 43 | 167.8 | 5.03 | Bu | infrared | 6.7 | Zn 76%, Ga 20% |
| 44 | 168.8 | 5.06 | Ag | Raman | 18.0 | Ga 89% |
| 45 | 171.8 | 5.15 | Au | infrared | 14.3 | Ga 53%, Zn 41% |
| 46 | 172.0 | 5.16 | Bu | infrared | 14.4 | Ga 53%, Zn 41% |
| 47 | 172.7 | 5.18 | Ag | Raman | 20.3 | Ga 82%, Zn 18% |
| 48 | 176.2 | 5.28 | Bu | infrared | 19.0 | Ga 89% |
| 49 | 178.6 | 5.35 | Bu | infrared | 17.8 | Ga 67%, Co 20% |
| 50 | 181.8 | 5.45 | Bg | Raman | 11.2 | Ga 63%, Zn 33% |
| 51 | 183.5 | 5.50 | Ag | Raman | 13.0 | Ga 68%, Zn 28% |
| 52 | 187.0 | 5.61 | Ag | Raman | 7.1 | Zn 54%, Ga 46% |
| 53 | 187.4 | 5.62 | Bg | Raman | 6.6 | Zn 54%, Ga 46% |
| 54 | 188.9 | 5.66 | Ag | Raman | 17.2 | Ga 95% |
| 55 | 189.9 | 5.69 | Au | infrared | 14.9 | Ga 64%, Zn 31% |
| 56 | 191.3 | 5.74 | Bu | infrared | 15.1 | Ga 65%, Zn 30% |
| 57 | 202.5 | 6.07 | Bg | Raman | 7.0 | Zn 75%, Ga 24% |
| 58 | 203.6 | 6.10 | Au | infrared | 16.0 | Ga 100% |
| 59 | 207.0 | 6.21 | Bu | infrared | 17.4 | Ga 65%, Zn 35% |
| 60 | 213.4 | 6.40 | Au | infrared | 7.0 | Zn 53%, Ga 46% |
| 61 | 214.1 | 6.42 | Bu | infrared | 7.0 | Zn 53%, Ga 46% |
| 62 | 214.9 | 6.44 | Bg | Raman | 10.9 | Zn 57%, Ga 43% |
| 63 | 222.9 | 6.68 | Ag | Raman | 16.0 | Ga 100% |
| 64 | 271.9 | 8.15 | Bg | Raman | 3.6 | Co 74%, Ga 26% |
| 65 | 275.6 | 8.26 | Au | infrared | 4.1 | Co 69%, Ga 30% |
| 66 | 276.1 | 8.28 | Bu | infrared | 4.3 | Co 66%, Ga 33% |
| 67 | 276.3 | 8.28 | Bu | infrared | 4.2 | Co 68%, Ga 32% |
| 68 | 277.3 | 8.31 | Ag | Raman | 4.0 | Co 70%, Ga 30% |
| 69 | 277.4 | 8.32 | Bg | Raman | 4.0 | Co 70%, Ga 30% |

The eigenvectors of the lowest and highest modes follow, weighted by mass and of unit length, with one partner of any degenerate set:

| Atom | 24 cm⁻¹ (Ag) | 32 cm⁻¹ (Bg) | 56 cm⁻¹ (Ag) | 277 cm⁻¹ (Ag) | 277 cm⁻¹ (Bg) |
| --- | --- | --- | --- | --- | --- |
| Co1 | -0.001 0.001 0.000 | -0.005 -0.005 -0.268 | 0.002 -0.002 0.000 | -0.417 0.417 0.000 | 0.418 0.418 -0.008 |
| Co2 | 0.001 -0.001 0.000 | 0.005 0.005 0.268 | -0.002 0.002 0.000 | 0.417 -0.417 0.000 | -0.418 -0.418 0.008 |
| Zn1 | 0.084 -0.084 0.000 | -0.153 -0.153 -0.006 | -0.251 0.251 0.000 | 0.000 0.000 0.000 | 0.001 0.001 -0.019 |
| Zn2 | -0.084 0.084 0.000 | 0.153 0.153 0.006 | 0.251 -0.251 0.000 | 0.000 0.000 0.000 | -0.001 -0.001 0.019 |
| Zn3 | 0.092 0.092 -0.002 | -0.150 0.150 0.000 | 0.246 0.246 0.003 | 0.000 0.000 0.018 | -0.001 0.001 0.000 |
| Zn4 | -0.092 -0.092 0.002 | 0.150 -0.150 0.000 | -0.246 -0.246 -0.003 | 0.000 0.000 -0.018 | 0.001 -0.001 0.000 |
| Zn5 | 0.000 0.000 0.469 | 0.008 -0.008 0.000 | -0.001 -0.001 -0.008 | -0.002 -0.002 0.000 | 0.004 -0.004 0.000 |
| Zn6 | 0.000 0.000 -0.469 | -0.008 0.008 0.000 | 0.001 0.001 0.008 | 0.002 0.002 0.000 | -0.004 0.004 0.000 |
| Ga1 | 0.035 0.104 -0.142 | 0.017 0.069 0.197 | 0.165 0.059 -0.002 | -0.042 0.146 0.084 | -0.027 0.066 0.054 |
| Ga2 | -0.101 0.030 0.139 | 0.070 -0.010 0.192 | 0.060 -0.166 -0.009 | -0.066 -0.028 -0.054 | 0.143 0.041 0.082 |
| Ga3 | 0.030 -0.101 0.139 | 0.010 -0.070 -0.192 | -0.166 0.060 -0.009 | -0.028 -0.066 -0.054 | -0.041 -0.143 -0.082 |
| Ga4 | 0.104 0.035 -0.142 | -0.069 -0.017 -0.197 | 0.059 0.165 -0.002 | 0.146 -0.042 0.084 | -0.066 0.027 -0.054 |
| Ga5 | -0.035 -0.104 0.142 | -0.017 -0.069 -0.197 | -0.165 -0.059 0.002 | 0.042 -0.146 -0.084 | 0.027 -0.066 -0.054 |
| Ga6 | 0.101 -0.030 -0.139 | -0.070 0.010 -0.192 | -0.060 0.166 0.009 | 0.066 0.028 0.054 | -0.143 -0.041 -0.082 |
| Ga7 | -0.030 0.101 -0.139 | -0.010 0.070 0.192 | 0.166 -0.060 0.009 | 0.028 0.066 0.054 | 0.041 0.143 0.082 |
| Ga8 | -0.104 -0.035 0.142 | 0.069 0.017 0.197 | -0.059 -0.165 0.002 | -0.146 0.042 -0.084 | 0.066 -0.027 0.054 |
| Ga9 | -0.030 0.101 0.141 | -0.013 0.061 -0.193 | 0.169 -0.062 -0.006 | -0.028 -0.066 0.054 | -0.040 -0.146 0.084 |
| Ga10 | 0.101 -0.030 0.141 | -0.061 0.013 0.193 | -0.062 0.169 -0.006 | -0.066 -0.028 0.054 | 0.146 0.040 -0.084 |
| Ga11 | -0.101 0.030 -0.141 | 0.061 -0.013 -0.193 | 0.062 -0.169 0.006 | 0.066 0.028 -0.054 | -0.146 -0.040 0.084 |
| Ga12 | 0.030 -0.101 -0.141 | 0.013 -0.061 0.193 | -0.169 0.062 0.006 | 0.028 0.066 -0.054 | 0.040 0.146 -0.084 |
| Ga13 | -0.103 -0.035 -0.138 | 0.056 0.012 -0.196 | -0.057 -0.169 -0.004 | 0.145 -0.041 -0.084 | -0.069 0.029 0.057 |
| Ga14 | -0.035 -0.103 -0.138 | -0.012 -0.056 0.196 | -0.169 -0.057 -0.004 | -0.041 0.145 -0.084 | -0.029 0.069 -0.057 |
| Ga15 | 0.035 0.103 0.138 | 0.012 0.056 -0.196 | 0.169 0.057 0.004 | 0.041 -0.145 0.084 | 0.029 -0.069 0.057 |
| Ga16 | 0.103 0.035 0.138 | -0.056 -0.012 0.196 | 0.057 0.169 0.004 | -0.145 0.041 0.084 | 0.069 -0.029 -0.057 |

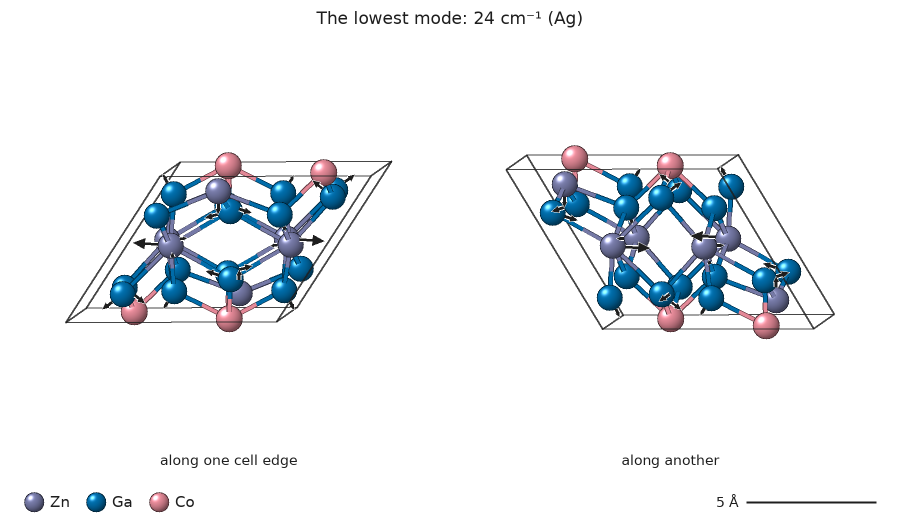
The lowest mode of polymorph S515 of Zn3Ga8Co, at 24 cm⁻¹ (Ag). Its kinetic energy and motion: Zn 50%, Ga 50%. The arrows give the atoms' displacements, much enlarged and seen along two edges of the cell. Those under 15% of the largest are left out.

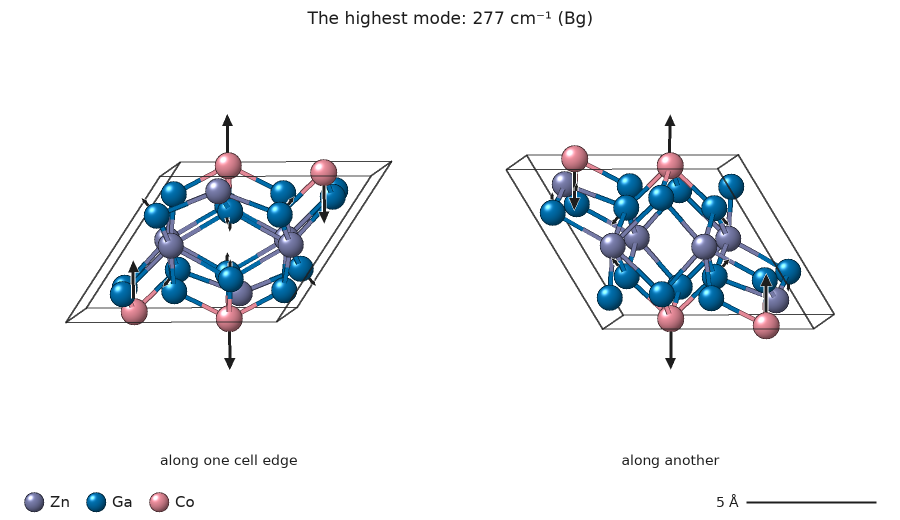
The highest mode of polymorph S515 of Zn3Ga8Co, at 277 cm⁻¹ (Bg). Its kinetic energy and motion: Co 70%, Ga 30%. The arrows give the atoms' displacements, much enlarged and seen along two edges of the cell. Those under 15% of the largest are left out.

### Convergence and error bars

To test the settings, a mode was frozen in, by 0.03 Å for the atom that moves most, in both senses. The table has its normal coordinate Q in Å √amu, and the returned forces projected on it, in eV/(Å √amu). The frequency is 521.47 times the root of (F₋ − F₊)/2Q.

| Mode | k-mesh | Cutoff (eV) | Q | F₊ | F₋ | cm⁻¹ |
| --- | --- | --- | --- | --- | --- | --- |
| 24 cm⁻¹ (Ag) | 5×5×6 | 500 | 0.51695 | -0.000894 | 0.001364 | 24.37 |
| 24 cm⁻¹ (Ag) | 8×8×9 | 500 | 0.51695 | -0.000098 | 0.001659 | 21.50 |
| 24 cm⁻¹ (Ag) | 5×5×6 | 650 | 0.51695 | -0.000888 | 0.001359 | 24.31 |
| 277 cm⁻¹ (Bg) | 5×5×6 | 500 | 0.39000 | -0.110434 | 0.110434 | 277.49 |
| 277 cm⁻¹ (Bg) | 8×8×9 | 500 | 0.39000 | -0.110082 | 0.110082 | 277.05 |
| 277 cm⁻¹ (Bg) | 5×5×6 | 650 | 0.39000 | -0.110471 | 0.110471 | 277.54 |

So the mode at 24 cm⁻¹ (Ag) moves by 2.87 for the finer mesh, 0.06 for the higher cutoff, 0.06 for freezing the mode in place of single atoms and 0.03 for the noise in the force constants, which add in quadrature to ±2.9 cm⁻¹.

So the mode at 277 cm⁻¹ (Bg) moves by 0.44 for the finer mesh, 0.05 for the higher cutoff, 0.08 for freezing the mode in place of single atoms and 0.01 for the noise in the force constants, which add in quadrature to ±0.5 cm⁻¹.

The error bars are numerical, and rounded up. They leave out the functional's own error, which is usually the larger, and all effects of temperature.

### Against the learned potential

The search for structures calculated the same modes in its learned interatomic potential, which is neither PET-MAD nor PET-OMat, and returned the frequencies in the last column.

| Place | DFT (cm⁻¹) | Potential (cm⁻¹) |
| --- | --- | --- |
| 1 | 24 | 34 |
| 2 | 32 | 46 |
| 3 | 56 | 48 |
| 4 | 57 | 51 |
| 5 | 58 | 51 |
| 6 | 70 | 57 |
| 7 | 78 | 68 |
| 8 | 78 | 70 |
| 9 | 79 | 70 |
| 10 | 85 | 73 |
| 11 | 85 | 76 |
| 12 | 86 | 77 |
| 13 | 88 | 78 |
| 14 | 88 | 78 |
| 15 | 89 | 78 |
| 16 | 89 | 80 |
| 17 | 93 | 80 |
| 18 | 93 | 90 |
| 19 | 94 | 92 |
| 20 | 98 | 93 |
| 21 | 105 | 93 |
| 22 | 110 | 102 |
| 23 | 110 | 104 |
| 24 | 114 | 104 |
| 25 | 117 | 111 |
| 26 | 118 | 111 |
| 27 | 128 | 116 |
| 28 | 132 | 124 |
| 29 | 139 | 126 |
| 30 | 140 | 126 |
| 31 | 140 | 129 |
| 32 | 140 | 130 |
| 33 | 140 | 134 |
| 34 | 141 | 134 |
| 35 | 148 | 137 |
| 36 | 151 | 141 |
| 37 | 151 | 144 |
| 38 | 152 | 144 |
| 39 | 152 | 149 |
| 40 | 164 | 151 |
| 41 | 167 | 154 |
| 42 | 167 | 156 |
| 43 | 168 | 156 |
| 44 | 169 | 162 |
| 45 | 172 | 162 |
| 46 | 172 | 164 |
| 47 | 173 | 166 |
| 48 | 176 | 168 |
| 49 | 179 | 168 |
| 50 | 182 | 169 |
| 51 | 183 | 172 |
| 52 | 187 | 173 |
| 53 | 187 | 173 |
| 54 | 189 | 183 |
| 55 | 190 | 185 |
| 56 | 191 | 185 |
| 57 | 203 | 190 |
| 58 | 204 | 192 |
| 59 | 207 | 193 |
| 60 | 213 | 206 |
| 61 | 214 | 206 |
| 62 | 215 | 206 |
| 63 | 223 | 218 |
| 64 | 272 | 261 |
| 65 | 276 | 268 |
| 66 | 276 | 272 |
| 67 | 276 | 272 |
| 68 | 277 | 273 |
| 69 | 277 | 273 |

Paired in order of frequency, the learned potential's 69 optical modes differ from DFT's by 9 cm⁻¹ in root mean square, and by 15 at most. Above 100 cm⁻¹ the potential is 5.7% lower at the median. Its lowest is 34 cm⁻¹ and its highest 273. Each method is on its own relaxed cell.

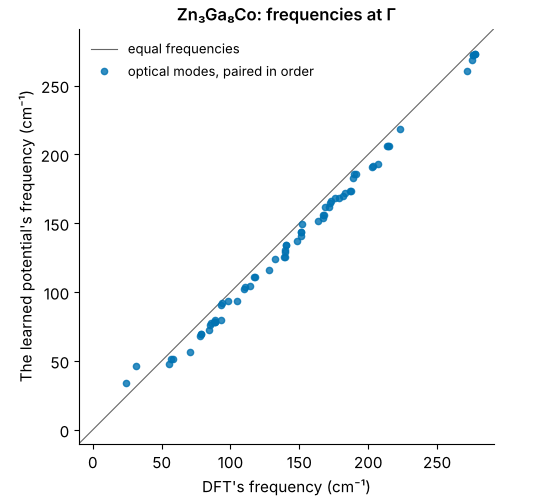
The optical frequencies at Γ of polymorph S515 of Zn3Ga8Co, in the learned potential against DFT, paired in order of frequency and not by symmetry. An imaginary frequency is drawn as negative.


```
Our DFT code, r²SCAN+rVV10, a relaxation of the cell and the atoms: 24 atoms (C2/m at rest), 5×5×6 k-points, 500 eV, 4.0 min on 16 CPU threads (Intel(R) Xeon(R) Processor @ 2.30GHz)
Our DFT code, r²SCAN+rVV10, the forces and stress at rest: 24 atoms (C2/m at rest), 5×5×6 k-points, 500 eV, 72 s on 16 CPU threads (Intel(R) Xeon(R) Processor @ 2.30GHz)
Our DFT code, r²SCAN+rVV10, the forces of a displaced cell: 24 atoms (C2/m at rest), 5×5×6 k-points, 500 eV, 118 s (median of 38 runs) on 16 CPU threads (Intel(R) Xeon(R) Processor @ 2.30GHz)
Our DFT code, r²SCAN+rVV10, the forces of a frozen mode: 24 atoms (C2/m at rest), 5×5×6 k-points, 500 eV, 142 s (median of 2 runs) on 16 CPU threads (Intel(R) Xeon(R) Processor @ 2.30GHz)
Our DFT code, r²SCAN+rVV10, the forces of a frozen mode: 24 atoms (C2/m at rest), 5×5×6 k-points, 500 eV, 75 s (median of 2 runs) on 16 CPU threads (Intel(R) Xeon(R) Processor)
Our DFT code, r²SCAN+rVV10, the forces of a frozen mode: 24 atoms (C2/m at rest), 8×8×9 k-points, 500 eV, 137 s (median of 2 runs) on 16 CPU threads (Intel(R) Xeon(R) Processor @ 2.30GHz)
Our DFT code, r²SCAN+rVV10, the forces of a frozen mode: 24 atoms (C2/m at rest), 8×8×9 k-points, 500 eV, 146 s (median of 2 runs) on 16 CPU threads (Intel(R) Xeon(R) Processor)
Our DFT code, r²SCAN+rVV10, the forces of a frozen mode: 24 atoms (C2/m at rest), 5×5×6 k-points, 650 eV, 93 s (median of 4 runs) on 16 CPU threads (Intel(R) Xeon(R) Processor @ 2.30GHz)
```

### Limits

Only Γ was calculated, so these modes say nothing of distortions that enlarge the cell. They are harmonic, at 0 K.

## The vibrations under pressure: polymorph S515 of Zn3Ga8Co

The modes are from r²SCAN+rVV10, in our DFT code. The log of the vibrations tells of the occupations.

Pressure shortens bonds and usually raises their frequencies, and a mode that falls instead may point to a coming distortion. The elastic constants and the atoms' shifts under strain, from strained cells, gave the cell and the atoms for a small pressure of each sign. Each of those cells then had its force constants calculated as the relaxed one had, by displacements of 0.015 Å in r²SCAN+rVV10, in our DFT code.

The relaxed cell was strained in each of the six ways, in both senses, with the atoms held at their fractional places. The stress in GPa, positive in tension, and the forces in eV/Å are from r²SCAN+rVV10 on a mesh of 6×6×7 k-points. Shears are engineering strains, and tensors are listed as xx, yy, zz, yz, xz and xy. Our DFT code returned:

```
strain xx +1%
stress 1.5655 0.4186 0.6321 -0.0191 -0.0099 0.0316
Co1 -0.00620 0.00882 -0.00034
Co2 0.00620 -0.00882 0.00034
Zn1 -0.01968 -0.02479 -0.00137
Zn2 0.01968 0.02479 0.00137
Zn3 0.02464 -0.02220 -0.00439
Zn4 -0.02464 0.02220 0.00439
Zn5 0.00788 0.00841 -0.00500
Zn6 -0.00788 -0.00841 0.00500
Ga1 0.01509 0.00074 -0.01875
Ga2 0.02830 0.01360 0.04526
Ga3 0.00645 -0.00730 -0.01723
Ga4 0.03571 0.01021 0.04429
Ga5 -0.01509 -0.00074 0.01875
Ga6 -0.02830 -0.01360 -0.04526
Ga7 -0.00645 0.00730 0.01723
Ga8 -0.03571 -0.01021 -0.04429
Ga9 -0.00129 0.00284 -0.02141
Ga10 -0.03126 -0.00763 0.04305
Ga11 0.03126 0.00763 -0.04305
Ga12 0.00129 -0.00284 0.02141
Ga13 -0.03036 -0.01517 0.04419
Ga14 -0.02331 0.00116 -0.01705
Ga15 0.02331 -0.00116 0.01705
Ga16 0.03036 0.01517 -0.04419

strain xx -1%
stress -1.6684 -0.4139 -0.7235 0.0016 -0.0123 0.0124
Co1 -0.01065 0.00760 0.00066
Co2 0.01065 -0.00760 -0.00066
Zn1 0.02250 0.02377 0.00129
Zn2 -0.02250 -0.02377 -0.00129
Zn3 -0.01943 0.02880 -0.00559
Zn4 0.01943 -0.02880 0.00559
Zn5 0.00883 0.00824 -0.00517
Zn6 -0.00883 -0.00824 0.00517
Ga1 0.01259 -0.00211 0.02461
Ga2 -0.04884 0.00863 -0.04519
Ga3 0.01583 -0.01048 0.02527
Ga4 -0.03952 0.01842 -0.04737
Ga5 -0.01259 0.00211 -0.02461
Ga6 0.04884 -0.00863 0.04519
Ga7 -0.01583 0.01048 -0.02527
Ga8 0.03952 -0.01842 0.04737
Ga9 -0.00847 0.00610 0.02344
Ga10 0.04348 -0.00115 -0.04917
Ga11 -0.04348 0.00115 0.04917
Ga12 0.00847 -0.00610 -0.02344
Ga13 0.04038 -0.02550 -0.04578
Ga14 -0.01696 0.00604 0.02454
Ga15 0.01696 -0.00604 -0.02454
Ga16 -0.04038 0.02550 0.04578

strain yy +1%
stress 0.4186 1.5655 0.6321 -0.0099 -0.0191 0.0316
Co1 -0.00882 0.00620 0.00034
Co2 0.00882 -0.00620 -0.00034
Zn1 0.02479 0.01968 0.00137
Zn2 -0.02479 -0.01968 -0.00137
Zn3 -0.02220 0.02464 -0.00439
Zn4 0.02220 -0.02464 0.00439
Zn5 0.00841 0.00788 -0.00500
Zn6 -0.00841 -0.00788 0.00500
Ga1 0.01021 0.03571 0.04429
Ga2 -0.00730 0.00645 -0.01723
Ga3 0.01360 0.02830 0.04526
Ga4 0.00074 0.01509 -0.01875
Ga5 -0.01021 -0.03571 -0.04429
Ga6 0.00730 -0.00645 0.01723
Ga7 -0.01360 -0.02830 -0.04526
Ga8 -0.00074 -0.01509 0.01875
Ga9 -0.00763 -0.03126 0.04305
Ga10 0.00284 -0.00129 -0.02141
Ga11 -0.00284 0.00129 0.02141
Ga12 0.00763 0.03126 -0.04305
Ga13 0.00116 -0.02331 -0.01705
Ga14 -0.01517 -0.03036 0.04419
Ga15 0.01517 0.03036 -0.04419
Ga16 -0.00116 0.02331 0.01705

strain yy -1%
stress -0.4139 -1.6684 -0.7235 -0.0123 0.0016 0.0124
Co1 -0.00760 0.01065 -0.00066
Co2 0.00760 -0.01065 0.00066
Zn1 -0.02377 -0.02250 -0.00129
Zn2 0.02377 0.02250 0.00129
Zn3 0.02880 -0.01943 -0.00559
Zn4 -0.02880 0.01943 0.00559
Zn5 0.00824 0.00883 -0.00517
Zn6 -0.00824 -0.00883 0.00517
Ga1 0.01842 -0.03952 -0.04737
Ga2 -0.01048 0.01583 0.02527
Ga3 0.00863 -0.04884 -0.04519
Ga4 -0.00211 0.01259 0.02461
Ga5 -0.01842 0.03952 0.04737
Ga6 0.01048 -0.01583 -0.02527
Ga7 -0.00863 0.04884 0.04519
Ga8 0.00211 -0.01259 -0.02461
Ga9 -0.00115 0.04348 -0.04917
Ga10 0.00610 -0.00847 0.02344
Ga11 -0.00610 0.00847 -0.02344
Ga12 0.00115 -0.04348 0.04917
Ga13 0.00604 -0.01696 0.02454
Ga14 -0.02550 0.04038 -0.04578
Ga15 0.02550 -0.04038 0.04578
Ga16 -0.00604 0.01696 -0.02454

strain zz +1%
stress 0.6733 0.6733 1.0558 0.0011 0.0011 0.0062
Co1 -0.00909 0.00909 0.00000
Co2 0.00909 -0.00909 0.00000
Zn1 0.00667 -0.00667 0.00000
Zn2 -0.00667 0.00667 0.00000
Zn3 -0.00239 -0.00239 -0.00550
Zn4 0.00239 0.00239 0.00550
Zn5 0.00762 0.00762 -0.00506
Zn6 -0.00762 -0.00762 0.00506
Ga1 -0.00190 0.01525 0.01710
Ga2 0.00753 0.02863 0.01791
Ga3 0.02863 0.00753 0.01791
Ga4 0.01525 -0.00190 0.01710
Ga5 0.00190 -0.01525 -0.01710
Ga6 -0.00753 -0.02863 -0.01791
Ga7 -0.02863 -0.00753 -0.01791
Ga8 -0.01525 0.00190 -0.01710
Ga9 -0.02197 -0.01120 0.01567
Ga10 -0.01120 -0.02197 0.01567
Ga11 0.01120 0.02197 -0.01567
Ga12 0.02197 0.01120 -0.01567
Ga13 -0.01292 -0.00443 0.01793
Ga14 -0.00443 -0.01292 0.01793
Ga15 0.00443 0.01292 -0.01793
Ga16 0.01292 0.00443 -0.01793

strain zz -1%
stress -0.6882 -0.6882 -1.1632 -0.0210 -0.0210 0.0440
Co1 -0.00760 0.00760 0.00000
Co2 0.00760 -0.00760 0.00000
Zn1 -0.00470 0.00470 0.00000
Zn2 0.00470 -0.00470 0.00000
Zn3 0.00861 0.00861 -0.00449
Zn4 -0.00861 -0.00861 0.00449
Zn5 0.00901 0.00901 -0.00461
Zn6 -0.00901 -0.00901 0.00461
Ga1 0.03110 -0.01741 -0.01376
Ga2 -0.02601 -0.00780 -0.01236
Ga3 -0.00780 -0.02601 -0.01236
Ga4 -0.01741 0.03110 -0.01376
Ga5 -0.03110 0.01741 0.01376
Ga6 0.02601 0.00780 0.01236
Ga7 0.00780 0.02601 0.01236
Ga8 0.01741 -0.03110 0.01376
Ga9 0.01397 0.02146 -0.01606
Ga10 0.02146 0.01397 -0.01606
Ga11 -0.02146 -0.01397 0.01606
Ga12 -0.01397 -0.02146 0.01606
Ga13 0.02133 -0.03751 -0.01303
Ga14 -0.03751 0.02133 -0.01303
Ga15 0.03751 -0.02133 0.01303
Ga16 -0.02133 0.03751 0.01303

strain yz +2%
stress -0.0061 -0.0535 -0.0456 1.3689 -0.0297 0.0090
Co1 -0.01625 0.01037 -0.00087
Co2 0.01625 -0.01037 0.00087
Zn1 -0.00175 -0.00325 -0.00146
Zn2 0.00175 0.00325 0.00146
Zn3 0.00674 0.00028 -0.00744
Zn4 -0.00674 -0.00028 0.00744
Zn5 0.05263 0.01034 -0.00632
Zn6 -0.05263 -0.01034 0.00632
Ga1 -0.03376 0.08917 0.02590
Ga2 0.00794 -0.05241 0.03184
Ga3 0.05786 0.08130 0.02576
Ga4 -0.01524 -0.04966 -0.02009
Ga5 0.03376 -0.08917 -0.02590
Ga6 -0.00794 0.05241 -0.03184
Ga7 -0.05786 -0.08130 -0.02576
Ga8 0.01524 0.04966 0.02009
Ga9 0.04649 0.09912 -0.03291
Ga10 0.01788 -0.06476 -0.02138
Ga11 -0.01788 0.06476 0.02138
Ga12 -0.04649 -0.09912 0.03291
Ga13 -0.01328 -0.08299 0.03013
Ga14 -0.06838 0.09733 -0.02874
Ga15 0.06838 -0.09733 0.02874
Ga16 0.01328 0.08299 -0.03013

strain yz -2%
stress 0.0261 -0.0547 -0.0813 -1.3988 0.0100 0.0312
Co1 0.00136 0.00621 0.00028
Co2 -0.00136 -0.00621 -0.00028
Zn1 -0.00050 -0.00258 0.00149
Zn2 0.00050 0.00258 -0.00149
Zn3 0.00438 0.00271 -0.00314
Zn4 -0.00438 -0.00271 0.00314
Zn5 -0.03669 0.00621 -0.00454
Zn6 0.03669 -0.00621 0.00454
Ga1 0.06513 -0.09549 -0.02802
Ga2 -0.02520 0.07409 -0.02407
Ga3 -0.03616 -0.10575 -0.02697
Ga4 0.01446 0.07973 0.02694
Ga5 -0.06513 0.09549 0.02802
Ga6 0.02520 -0.07409 0.02407
Ga7 0.03616 0.10575 0.02697
Ga8 -0.01446 -0.07973 -0.02694
Ga9 -0.05319 -0.08386 0.02506
Ga10 -0.00948 0.05652 0.02312
Ga11 0.00948 -0.05652 -0.02312
Ga12 0.05319 0.08386 -0.02506
Ga13 0.01780 0.04210 -0.02239
Ga14 0.02684 -0.08484 0.02747
Ga15 -0.02684 0.08484 -0.02747
Ga16 -0.01780 -0.04210 0.02239

strain xz +2%
stress -0.0535 -0.0061 -0.0456 -0.0297 1.3689 0.0090
Co1 -0.01037 0.01625 0.00086
Co2 0.01037 -0.01625 -0.00086
Zn1 0.00325 0.00175 0.00146
Zn2 -0.00325 -0.00175 -0.00146
Zn3 0.00028 0.00674 -0.00744
Zn4 -0.00028 -0.00674 0.00744
Zn5 0.01034 0.05263 -0.00632
Zn6 -0.01034 -0.05263 0.00632
Ga1 -0.04966 -0.01524 -0.02009
Ga2 0.08130 0.05786 0.02576
Ga3 -0.05241 0.00794 0.03184
Ga4 0.08917 -0.03376 0.02590
Ga5 0.04966 0.01524 0.02009
Ga6 -0.08130 -0.05786 -0.02576
Ga7 0.05241 -0.00794 -0.03184
Ga8 -0.08917 0.03376 -0.02590
Ga9 -0.06476 0.01788 -0.02138
Ga10 0.09912 0.04649 -0.03291
Ga11 -0.09912 -0.04649 0.03291
Ga12 0.06476 -0.01788 0.02138
Ga13 0.09733 -0.06838 -0.02874
Ga14 -0.08299 -0.01328 0.03013
Ga15 0.08299 0.01328 -0.03013
Ga16 -0.09733 0.06838 0.02874

strain xz -2%
stress -0.0547 0.0261 -0.0813 0.0100 -1.3988 0.0312
Co1 -0.00621 -0.00136 -0.00028
Co2 0.00621 0.00136 0.00028
Zn1 0.00258 0.00050 -0.00149
Zn2 -0.00258 -0.00050 0.00149
Zn3 0.00271 0.00438 -0.00314
Zn4 -0.00271 -0.00438 0.00314
Zn5 0.00621 -0.03669 -0.00454
Zn6 -0.00621 0.03669 0.00454
Ga1 0.07973 0.01446 0.02694
Ga2 -0.10575 -0.03616 -0.02697
Ga3 0.07409 -0.02520 -0.02407
Ga4 -0.09549 0.06513 -0.02802
Ga5 -0.07973 -0.01446 -0.02694
Ga6 0.10575 0.03616 0.02697
Ga7 -0.07409 0.02520 0.02407
Ga8 0.09549 -0.06513 0.02802
Ga9 0.05652 -0.00948 0.02312
Ga10 -0.08386 -0.05319 0.02506
Ga11 0.08386 0.05319 -0.02506
Ga12 -0.05652 0.00948 -0.02312
Ga13 -0.08484 0.02684 0.02747
Ga14 0.04210 0.01780 -0.02239
Ga15 -0.04210 -0.01780 0.02239
Ga16 0.08484 -0.02684 -0.02747

strain xy +2%
stress -0.0144 -0.0144 -0.0431 -0.0157 -0.0157 0.6242
Co1 -0.00756 0.00756 0.00000
Co2 0.00756 -0.00756 0.00000
Zn1 -0.02152 0.02152 0.00000
Zn2 0.02152 -0.02152 0.00000
Zn3 -0.01676 -0.01676 -0.00384
Zn4 0.01676 0.01676 0.00384
Zn5 0.00856 0.00856 0.00177
Zn6 -0.00856 -0.00856 -0.00177
Ga1 0.00147 0.00824 -0.01056
Ga2 -0.02258 0.00135 0.01902
Ga3 0.00135 -0.02258 0.01902
Ga4 0.00824 0.00147 -0.01056
Ga5 -0.00147 -0.00824 0.01056
Ga6 0.02258 -0.00135 -0.01902
Ga7 -0.00135 0.02258 -0.01902
Ga8 -0.00824 -0.00147 0.01056
Ga9 0.00425 0.01934 0.01418
Ga10 0.01934 0.00425 0.01418
Ga11 -0.01934 -0.00425 -0.01418
Ga12 -0.00425 -0.01934 -0.01418
Ga13 -0.00545 -0.00688 -0.00918
Ga14 -0.00688 -0.00545 -0.00918
Ga15 0.00688 0.00545 0.00918
Ga16 0.00545 0.00688 0.00918

strain xy -2%
stress -0.0342 -0.0342 0.0012 0.0063 0.0063 -0.5413
Co1 -0.01014 0.01014 0.00000
Co2 0.01014 -0.01014 0.00000
Zn1 0.02358 -0.02358 0.00000
Zn2 -0.02358 0.02358 0.00000
Zn3 0.02292 0.02292 -0.00686
Zn4 -0.02292 -0.02292 0.00686
Zn5 0.00794 0.00794 -0.01433
Zn6 -0.00794 -0.00794 0.01433
Ga1 0.02344 -0.01186 0.01715
Ga2 -0.00026 0.02106 -0.01094
Ga3 0.02106 -0.00026 -0.01094
Ga4 -0.01186 0.02344 0.01715
Ga5 -0.02344 0.01186 -0.01715
Ga6 0.00026 -0.02106 0.01094
Ga7 -0.02106 0.00026 0.01094
Ga8 0.01186 -0.02344 -0.01715
Ga9 -0.01238 -0.00725 -0.01313
Ga10 -0.00725 -0.01238 -0.01313
Ga11 0.00725 0.01238 0.01313
Ga12 0.01238 0.00725 0.01313
Ga13 0.01508 -0.02722 0.01736
Ga14 -0.02722 0.01508 0.01736
Ga15 0.02722 -0.01508 -0.01736
Ga16 -0.01508 0.02722 -0.01736
```

### The squeezed cell

Its vectors, as rows in Å, are:

```
-4.1755   4.1715   5.6144
 4.1715  -4.1755   5.6144
 4.1847   4.1847  -5.6174
```

It returned this stress in GPa, positive in tension:

```
-1.0319   0.0008   0.0039
 0.0008  -1.0319   0.0039
 0.0039   0.0039  -1.0058
```

So its pressure is +1.0284 GPa from the relaxed cell's -0.0052, at a volume -1.20% from it. The largest force left on an atom is 2.4 meV/Å. Its displaced cells returned these forces in eV/Å, with the shifts in Å:

```
at rest
Co1 -0.00001 0.00001 0.00000
Co2 0.00001 -0.00001 0.00000
Zn1 0.00032 -0.00032 0.00000
Zn2 -0.00032 0.00032 0.00000
Zn3 -0.00012 -0.00012 -0.00061
Zn4 0.00012 0.00012 0.00061
Zn5 -0.00052 -0.00052 0.00044
Zn6 0.00052 0.00052 -0.00044
Ga1 0.00166 0.00107 -0.00111
Ga2 -0.00071 0.00134 -0.00185
Ga3 0.00134 -0.00071 -0.00185
Ga4 0.00107 0.00166 -0.00111
Ga5 -0.00166 -0.00107 0.00111
Ga6 0.00071 -0.00134 0.00185
Ga7 -0.00134 0.00071 0.00185
Ga8 -0.00107 -0.00166 0.00111
Ga9 -0.00049 0.00032 -0.00181
Ga10 0.00032 -0.00049 -0.00181
Ga11 -0.00032 0.00049 0.00181
Ga12 0.00049 -0.00032 0.00181
Ga13 -0.00141 -0.00135 -0.00071
Ga14 -0.00135 -0.00141 -0.00071
Ga15 0.00135 0.00141 0.00071
Ga16 0.00141 0.00135 0.00071

Co1 moved by -0.00769 0.00768 0.01034
Co1 0.10034 -0.10027 -0.13292
Co2 -0.00032 0.00029 0.00033
Zn1 0.00271 0.00313 0.00385
Zn2 -0.00378 -0.00198 0.00371
Zn3 0.00014 -0.00042 -0.00135
Zn4 -0.00538 0.00560 0.00902
Zn5 -0.00009 0.00534 0.00050
Zn6 -0.00524 0.00002 -0.00042
Ga1 0.00091 0.00007 -0.00234
Ga2 -0.00074 0.00045 -0.00333
Ga3 0.00899 0.03349 0.02429
Ga4 -0.00562 0.00547 -0.00217
Ga5 -0.01363 0.04556 0.03424
Ga6 0.00332 -0.00161 0.00540
Ga7 0.00025 0.00046 0.00190
Ga8 -0.00037 -0.00131 0.00096
Ga9 -0.00047 -0.00215 0.00181
Ga10 0.00073 -0.00205 -0.00154
Ga11 -0.03686 -0.00802 0.02927
Ga12 0.00171 -0.00040 0.00025
Ga13 -0.04474 0.00997 0.03040
Ga14 -0.00189 -0.00219 -0.00070
Ga15 -0.00225 0.00826 -0.00052
Ga16 0.00229 0.00227 -0.00065

Co1 moved by 0.00769 -0.00768 -0.01034
Co1 -0.10039 0.10026 0.13294
Co2 0.00035 -0.00031 -0.00034
Zn1 -0.00201 -0.00375 -0.00382
Zn2 0.00315 0.00267 -0.00373
Zn3 -0.00042 0.00014 0.00014
Zn4 0.00559 -0.00538 -0.00781
Zn5 -0.00094 -0.00640 0.00037
Zn6 0.00623 0.00100 -0.00044
Ga1 0.00237 0.00210 0.00015
Ga2 -0.00072 0.00229 -0.00030
Ga3 -0.00710 -0.03696 -0.02922
Ga4 0.00800 -0.00217 0.00002
Ga5 0.00987 -0.04447 -0.02999
Ga6 -0.00197 -0.00120 -0.00182
Ga7 -0.00293 0.00096 0.00175
Ga8 -0.00182 -0.00190 0.00116
Ga9 -0.00065 0.00271 -0.00533
Ga10 -0.00008 0.00105 -0.00203
Ga11 0.03417 0.00823 -0.02442
Ga12 -0.00065 -0.00028 0.00332
Ga13 0.04515 -0.01310 -0.03385
Ga14 -0.00071 -0.00070 -0.00063
Ga15 0.00492 -0.00519 0.00187
Ga16 0.00057 0.00039 0.00202

Co1 moved by 0.00769 0.00769 -0.01033
Co1 -0.10082 -0.10076 0.13278
Co2 0.00012 0.00010 -0.00036
Zn1 0.00005 -0.00060 0.00102
Zn2 0.00532 0.00591 -0.00850
Zn3 -0.00238 0.00340 -0.00444
Zn4 0.00364 -0.00207 -0.00319
Zn5 -0.00118 0.00536 0.00038
Zn6 0.00641 -0.00016 -0.00049
Ga1 0.00050 0.00111 0.00046
Ga2 -0.00128 0.00171 -0.00180
Ga3 0.00512 0.00628 -0.00052
Ga4 -0.00146 0.00146 -0.00469
Ga5 -0.00175 -0.00365 -0.00258
Ga6 0.00746 0.00239 0.00310
Ga7 -0.00110 0.00009 0.00178
Ga8 -0.00099 -0.00277 0.00262
Ga9 0.01134 0.04663 -0.03434
Ga10 -0.00065 0.00028 -0.00044
Ga11 0.04279 0.01190 -0.02873
Ga12 0.00133 -0.00126 0.00313
Ga13 0.03540 -0.00995 -0.02880
Ga14 -0.00278 -0.00147 -0.00082
Ga15 -0.00645 0.03614 -0.02613
Ga16 0.00135 -0.00007 0.00054

Zn1 moved by -0.00769 0.00768 0.01034
Co1 0.00269 0.00381 0.00383
Co2 -0.00378 -0.00263 0.00371
Zn1 0.02984 -0.03017 -0.05810
Zn2 -0.00025 0.00027 0.00009
Zn3 -0.00073 0.00115 -0.00013
Zn4 -0.00123 0.00074 0.00114
Zn5 -0.00037 -0.00069 0.00097
Zn6 0.00070 0.00038 -0.00134
Ga1 0.00245 0.00226 -0.00131
Ga2 -0.00016 0.00209 -0.00210
Ga3 -0.00007 -0.00172 -0.00401
Ga4 0.00918 0.02192 0.01269
Ga5 0.00481 -0.00055 0.00291
Ga6 -0.00115 0.01622 0.01305
Ga7 -0.00283 0.00056 0.00265
Ga8 -0.00120 -0.00251 0.00103
Ga9 -0.00121 -0.00013 -0.00226
Ga10 0.00150 0.00070 -0.00380
Ga11 -0.00022 0.00194 0.00252
Ga12 -0.01679 0.00130 0.01305
Ga13 -0.00254 -0.00232 -0.00091
Ga14 -0.02181 -0.00932 0.01300
Ga15 0.00241 0.00144 0.00084
Ga16 0.00076 -0.00474 0.00247

Zn1 moved by 0.00769 -0.00768 -0.01034
Co1 -0.00275 -0.00379 -0.00384
Co2 0.00380 0.00266 -0.00373
Zn1 -0.02996 0.03030 0.05817
Zn2 -0.00039 0.00037 -0.00007
Zn3 0.00048 -0.00143 -0.00108
Zn4 0.00151 -0.00049 0.00007
Zn5 -0.00066 -0.00035 -0.00007
Zn6 0.00037 0.00061 0.00038
Ga1 0.00085 -0.00011 -0.00090
Ga2 -0.00128 0.00061 -0.00162
Ga3 0.00266 0.00031 0.00030
Ga4 -0.00647 -0.01778 -0.01441
Ga5 -0.00808 -0.00151 -0.00055
Ga6 0.00261 -0.02004 -0.01003
Ga7 0.00013 0.00089 0.00108
Ga8 -0.00092 -0.00083 0.00120
Ga9 0.00020 0.00079 -0.00138
Ga10 -0.00087 -0.00160 0.00017
Ga11 -0.00044 -0.00094 0.00113
Ga12 0.01892 -0.00199 -0.01010
Ga13 -0.00029 -0.00037 -0.00049
Ga14 0.01827 0.00591 -0.01392
Ga15 0.00031 0.00138 0.00059
Ga16 0.00199 0.00739 -0.00091

Zn1 moved by 0.00769 0.00769 -0.01033
Co1 -0.00065 -0.00061 0.00049
Co2 0.00596 0.00592 -0.00802
Zn1 -0.05838 -0.05954 0.05780
Zn2 -0.00028 0.00034 -0.00007
Zn3 -0.00059 0.00221 -0.00114
Zn4 0.00246 -0.00033 0.00007
Zn5 -0.00069 -0.00074 0.00066
Zn6 0.00031 0.00035 -0.00024
Ga1 0.00152 0.00053 -0.00037
Ga2 -0.00126 0.00144 -0.00291
Ga3 0.00084 -0.00208 -0.00091
Ga4 0.00112 0.00622 0.00492
Ga5 0.00305 -0.00096 0.00719
Ga6 -0.00069 -0.00170 0.00287
Ga7 -0.00126 0.00019 0.00081
Ga8 -0.00156 -0.00182 0.00185
Ga9 -0.00115 0.00015 -0.00114
Ga10 -0.00374 0.01533 -0.01199
Ga11 -0.00050 -0.00016 0.00248
Ga12 0.01709 -0.00469 -0.00878
Ga13 -0.00098 -0.00155 -0.00124
Ga14 0.02823 0.00670 -0.02133
Ga15 0.00114 0.00187 0.00018
Ga16 0.01001 0.03296 -0.02117

Zn3 moved by -0.00769 0.00768 0.01034
Co1 0.00048 -0.00045 -0.00046
Co2 -0.00567 0.00569 0.00812
Zn1 0.00072 0.00199 0.00047
Zn2 -0.00269 -0.00008 0.00054
Zn3 0.05840 -0.05911 -0.05860
Zn4 0.00011 0.00026 0.00081
Zn5 -0.00029 -0.00076 0.00023
Zn6 0.00063 0.00032 -0.00048
Ga1 -0.01506 -0.00343 0.00958
Ga2 -0.00018 0.00114 -0.00236
Ga3 0.00164 -0.00015 -0.00142
Ga4 0.00232 0.00143 -0.00203
Ga5 -0.00101 -0.00114 0.00054
Ga6 0.00081 0.00314 -0.00426
Ga7 -0.03109 0.00831 0.02217
Ga8 -0.00056 -0.00165 0.00215
Ga9 -0.00499 0.00044 -0.00802
Ga10 -0.00806 0.03111 0.01994
Ga11 -0.00071 0.00049 0.00219
Ga12 0.00053 -0.00098 0.00109
Ga13 -0.00145 -0.00214 -0.00128
Ga14 -0.00134 -0.00180 0.00035
Ga15 0.00175 0.00008 -0.00013
Ga16 0.00571 0.01731 0.01084

Zn3 moved by 0.00769 -0.00768 -0.01034
Co1 -0.00048 0.00050 0.00045
Co2 0.00567 -0.00572 -0.00812
Zn1 -0.00008 -0.00262 -0.00048
Zn2 0.00207 0.00072 -0.00054
Zn3 -0.05916 0.05833 0.05738
Zn4 0.00012 -0.00003 0.00040
Zn5 -0.00073 -0.00029 0.00062
Zn6 0.00038 0.00072 -0.00036
Ga1 0.01760 0.00525 -0.01139
Ga2 -0.00129 0.00152 -0.00132
Ga3 0.00107 -0.00125 -0.00227
Ga4 -0.00016 0.00204 -0.00028
Ga5 -0.00233 -0.00098 0.00168
Ga6 0.00067 -0.00598 0.00800
Ga7 0.03041 -0.00735 -0.01973
Ga8 -0.00154 -0.00167 0.00010
Ga9 0.00385 0.00026 0.00435
Ga10 0.00822 -0.03009 -0.02231
Ga11 0.00009 0.00052 0.00142
Ga12 0.00044 0.00029 0.00252
Ga13 -0.00136 -0.00058 -0.00014
Ga14 -0.00136 -0.00099 -0.00179
Ga15 0.00110 0.00276 0.00163
Ga16 -0.00320 -0.01538 -0.00983

Zn3 moved by 0.00769 0.00769 -0.01033
Co1 -0.00243 0.00373 -0.00382
Co2 0.00373 -0.00243 -0.00382
Zn1 0.00087 0.00099 -0.00053
Zn2 0.00099 0.00087 -0.00053
Zn3 -0.03004 -0.03004 0.05730
Zn4 0.00006 0.00006 0.00049
Zn5 -0.00058 -0.00058 -0.00005
Zn6 0.00036 0.00036 0.00034
Ga1 0.01914 0.00301 -0.01242
Ga2 -0.00070 0.00051 -0.00192
Ga3 0.00051 -0.00070 -0.00192
Ga4 0.00301 0.01914 -0.01242
Ga5 -0.00095 -0.00169 0.00146
Ga6 -0.00696 0.01884 -0.01165
Ga7 0.01884 -0.00696 -0.01165
Ga8 -0.00169 -0.00095 0.00146
Ga9 -0.00684 0.00083 -0.00343
Ga10 0.00083 -0.00684 -0.00343
Ga11 0.00087 -0.00035 0.00207
Ga12 -0.00035 0.00087 0.00207
Ga13 -0.00165 -0.00004 -0.00148
Ga14 -0.00004 -0.00165 -0.00148
Ga15 0.00287 0.00014 0.00268
Ga16 0.00014 0.00287 0.00268

Zn3 moved by -0.00769 -0.00769 0.01033
Co1 0.00246 -0.00371 0.00384
Co2 -0.00371 0.00246 0.00384
Zn1 -0.00024 -0.00165 0.00053
Zn2 -0.00165 -0.00024 0.00053
Zn3 0.03054 0.03054 -0.05857
Zn4 0.00020 0.00020 0.00070
Zn5 -0.00045 -0.00045 0.00089
Zn6 0.00062 0.00062 -0.00113
Ga1 -0.01695 -0.00092 0.01086
Ga2 -0.00073 0.00216 -0.00178
Ga3 0.00216 -0.00073 -0.00178
Ga4 -0.00092 -0.01695 0.01086
Ga5 -0.00236 -0.00041 0.00078
Ga6 0.00781 -0.02069 0.01484
Ga7 -0.02069 0.00781 0.01484
Ga8 -0.00041 -0.00236 0.00078
Ga9 0.00578 -0.00012 -0.00033
Ga10 -0.00012 0.00578 -0.00033
Ga11 -0.00150 0.00136 0.00153
Ga12 0.00136 -0.00150 0.00153
Ga13 -0.00114 -0.00265 0.00002
Ga14 -0.00265 -0.00114 0.00002
Ga15 -0.00007 0.00269 -0.00124
Ga16 0.00269 -0.00007 -0.00124

Zn5 moved by -0.00769 0.00768 0.01034
Co1 0.00061 0.00601 0.00012
Co2 -0.00598 -0.00069 -0.00004
Zn1 -0.00001 0.00000 -0.00020
Zn2 0.00038 -0.00027 -0.00019
Zn3 -0.00034 -0.00079 -0.00079
Zn4 0.00073 0.00041 0.00056
Zn5 0.03838 -0.03936 -0.02545
Zn6 0.00065 0.00041 -0.00075
Ga1 0.00279 0.00092 -0.00189
Ga2 -0.02107 0.00171 0.00878
Ga3 0.00121 0.00263 -0.00529
Ga4 0.00141 0.00234 -0.00074
Ga5 0.00079 -0.00220 -0.00026
Ga6 0.00059 -0.00237 0.00116
Ga7 -0.00222 0.00101 0.00169
Ga8 -0.01813 -0.00457 0.00986
Ga9 -0.00104 0.02112 0.00900
Ga10 -0.00321 -0.00028 -0.00519
Ga11 -0.00061 0.00130 0.00162
Ga12 0.00160 -0.00007 0.00113
Ga13 -0.00126 -0.00260 -0.00143
Ga14 -0.00206 -0.00172 -0.00045
Ga15 0.00428 0.01813 0.00948
Ga16 0.00251 -0.00107 -0.00074

Zn5 moved by 0.00769 -0.00768 -0.01034
Co1 -0.00064 -0.00600 -0.00012
Co2 0.00601 0.00068 0.00004
Zn1 0.00063 -0.00062 0.00016
Zn2 -0.00096 0.00084 0.00012
Zn3 0.00009 0.00056 -0.00040
Zn4 -0.00050 -0.00017 0.00068
Zn5 -0.04027 0.03923 0.02698
Zn6 0.00038 0.00063 -0.00011
Ga1 0.00053 0.00122 -0.00031
Ga2 0.02084 0.00089 -0.01308
Ga3 0.00151 -0.00417 0.00159
Ga4 0.00071 0.00099 -0.00147
Ga5 -0.00411 0.00018 0.00244
Ga6 0.00084 -0.00033 0.00252
Ga7 -0.00049 0.00042 0.00199
Ga8 0.01527 0.00094 -0.00730
Ga9 0.00013 -0.02169 -0.01323
Ga10 0.00397 -0.00076 0.00157
Ga11 -0.00004 -0.00027 0.00199
Ga12 -0.00058 -0.00057 0.00248
Ga13 -0.00157 -0.00010 0.00003
Ga14 -0.00066 -0.00110 -0.00096
Ga15 -0.00126 -0.01460 -0.00773
Ga16 0.00019 0.00378 0.00212

Zn5 moved by 0.00769 0.00769 -0.01033
Co1 -0.00049 0.00576 -0.00001
Co2 0.00576 -0.00049 -0.00001
Zn1 0.00058 -0.00100 0.00017
Zn2 -0.00100 0.00058 0.00017
Zn3 0.00026 0.00026 -0.00041
Zn4 -0.00053 -0.00053 0.00064
Zn5 -0.03965 -0.03965 0.02627
Zn6 0.00054 0.00054 -0.00010
Ga1 0.00075 0.00112 -0.00060
Ga2 0.01571 -0.00145 -0.01071
Ga3 -0.00145 0.01571 -0.01071
Ga4 0.00112 0.00075 -0.00060
Ga5 -0.00126 0.01990 -0.00957
Ga6 0.00060 -0.00071 0.00174
Ga7 -0.00071 0.00060 0.00174
Ga8 0.01990 -0.00126 -0.00957
Ga9 -0.00289 -0.00110 -0.00058
Ga10 -0.00110 -0.00289 -0.00058
Ga11 -0.00039 -0.00075 0.00273
Ga12 -0.00075 -0.00039 0.00273
Ga13 -0.00119 -0.00039 -0.00074
Ga14 -0.00039 -0.00119 -0.00074
Ga15 0.00140 0.00517 0.00439
Ga16 0.00517 0.00140 0.00439

Zn5 moved by -0.00769 -0.00769 0.01033
Co1 0.00048 -0.00575 0.00001
Co2 -0.00575 0.00048 0.00001
Zn1 0.00005 0.00039 -0.00019
Zn2 0.00039 0.00005 -0.00019
Zn3 -0.00049 -0.00049 -0.00077
Zn4 0.00071 0.00071 0.00064
Zn5 0.03954 0.03954 -0.02610
Zn6 0.00049 0.00049 -0.00077
Ga1 0.00254 0.00102 -0.00161
Ga2 -0.01642 0.00383 0.00669
Ga3 0.00383 -0.01642 0.00669
Ga4 0.00102 0.00254 -0.00161
Ga5 -0.00213 -0.02327 0.01241
Ga6 0.00083 -0.00197 0.00195
Ga7 -0.00197 0.00083 0.00195
Ga8 -0.02327 -0.00213 0.01241
Ga9 0.00190 0.00185 -0.00300
Ga10 0.00185 0.00190 -0.00300
Ga11 -0.00023 0.00175 0.00087
Ga12 0.00175 -0.00023 0.00087
Ga13 -0.00163 -0.00229 -0.00067
Ga14 -0.00229 -0.00163 -0.00067
Ga15 0.00127 -0.00247 -0.00296
Ga16 -0.00247 0.00127 -0.00296

Ga1 moved by -0.00769 0.00768 0.01034
Co1 0.00178 0.00066 -0.00062
Co2 -0.00991 0.04792 0.03370
Zn1 0.00092 0.00004 0.00025
Zn2 0.00466 0.00035 0.00105
Zn3 -0.01539 -0.00279 0.00902
Zn4 0.00060 -0.00109 0.00075
Zn5 0.00040 -0.00087 -0.00039
Zn6 0.00252 0.00107 -0.00341
Ga1 0.05330 -0.07742 -0.06799
Ga2 -0.01702 0.01004 -0.00638
Ga3 0.00032 -0.00036 -0.00129
Ga4 -0.01649 0.01809 -0.00352
Ga5 -0.00152 -0.00213 0.00048
Ga6 -0.00094 -0.00260 0.00426
Ga7 -0.00013 0.00242 0.00357
Ga8 0.00201 0.00072 0.00514
Ga9 -0.00279 -0.00044 -0.00244
Ga10 0.00609 0.00150 -0.00597
Ga11 0.00084 -0.00008 0.00209
Ga12 -0.00435 -0.00435 0.02210
Ga13 -0.00227 -0.00123 -0.00095
Ga14 -0.00131 0.00277 -0.00127
Ga15 0.00063 0.00263 0.00494
Ga16 -0.00193 0.00515 0.00691

Ga1 moved by 0.00769 -0.00768 -0.01034
Co1 -0.00179 -0.00065 0.00061
Co2 0.00956 -0.04467 -0.03162
Zn1 -0.00029 -0.00070 -0.00026
Zn2 -0.00511 0.00040 -0.00084
Zn3 0.01599 0.00285 -0.01065
Zn4 -0.00036 0.00132 0.00048
Zn5 -0.00140 -0.00015 0.00123
Zn6 -0.00146 0.00017 0.00242
Ga1 -0.05056 0.07626 0.06347
Ga2 0.01492 -0.00698 0.00248
Ga3 0.00232 -0.00105 -0.00241
Ga4 0.01949 -0.01564 0.00161
Ga5 -0.00181 0.00001 0.00177
Ga6 0.00235 -0.00009 -0.00058
Ga7 -0.00254 -0.00089 0.00019
Ga8 -0.00405 -0.00405 -0.00290
Ga9 0.00180 0.00111 -0.00116
Ga10 -0.00543 -0.00256 0.00234
Ga11 -0.00148 0.00106 0.00154
Ga12 0.00518 0.00357 -0.01763
Ga13 -0.00057 -0.00153 -0.00045
Ga14 -0.00140 -0.00554 -0.00023
Ga15 0.00200 0.00025 -0.00388
Ga16 0.00464 -0.00249 -0.00553

Ga1 moved by 0.00768 -0.00769 0.01034
Co1 0.00018 -0.00025 -0.00074
Co2 0.00345 -0.00826 -0.00178
Zn1 0.00060 0.00004 -0.00054
Zn2 0.02071 0.01052 0.01409
Zn3 -0.00136 0.00114 -0.00078
Zn4 0.00149 0.00103 0.00096
Zn5 -0.00023 -0.00054 0.00081
Zn6 -0.00486 -0.01692 0.00990
Ga1 -0.04581 0.04702 -0.03978
Ga2 0.01394 -0.00752 -0.00379
Ga3 0.00200 -0.00198 0.00015
Ga4 0.02091 -0.01403 -0.00366
Ga5 -0.00197 -0.00033 0.00060
Ga6 -0.00037 -0.00258 0.00364
Ga7 -0.00226 0.00134 0.00087
Ga8 0.00123 -0.00145 0.00312
Ga9 0.00237 0.00063 -0.00231
Ga10 -0.00319 -0.00220 -0.00418
Ga11 0.00274 -0.00320 0.00582
Ga12 -0.00516 -0.00072 0.01089
Ga13 -0.00122 -0.00089 -0.00149
Ga14 -0.00132 -0.00397 -0.00008
Ga15 -0.00197 0.00119 0.00853
Ga16 0.00009 0.00192 -0.00023

Ga1 moved by -0.00768 0.00769 -0.01034
Co1 -0.00014 0.00026 0.00071
Co2 -0.00325 0.00778 0.00149
Zn1 0.00004 -0.00067 0.00054
Zn2 -0.02219 -0.01043 -0.01457
Zn3 0.00095 -0.00140 -0.00033
Zn4 -0.00121 -0.00075 0.00031
Zn5 -0.00078 -0.00049 0.00004
Zn6 0.00559 0.01720 -0.01040
Ga1 0.05001 -0.04262 0.03810
Ga2 -0.01598 0.01052 0.00024
Ga3 0.00066 0.00062 -0.00380
Ga4 -0.01792 0.01650 0.00121
Ga5 -0.00135 -0.00178 0.00162
Ga6 0.00177 -0.00010 0.00005
Ga7 -0.00043 0.00006 0.00276
Ga8 -0.00332 -0.00189 -0.00090
Ga9 -0.00336 0.00000 -0.00125
Ga10 0.00382 0.00113 0.00060
Ga11 -0.00337 0.00419 -0.00223
Ga12 0.00597 0.00011 -0.00709
Ga13 -0.00156 -0.00181 0.00010
Ga14 -0.00142 0.00118 -0.00134
Ga15 0.00475 0.00159 -0.00751
Ga16 0.00271 0.00079 0.00164

Ga1 moved by 0.00769 0.00769 -0.01033
Co1 -0.00097 -0.00160 0.00037
Co2 0.00038 -0.00399 -0.00438
Zn1 -0.00094 -0.00002 0.00051
Zn2 0.00280 0.00096 0.00527
Zn3 0.01933 0.00032 -0.01306
Zn4 -0.00050 0.00061 0.00079
Zn5 -0.00101 -0.00025 0.00140
Zn6 0.00339 0.01989 -0.01053
Ga1 -0.03594 -0.02847 0.04067
Ga2 0.00084 -0.00221 0.00096
Ga3 0.00279 0.00016 -0.00331
Ga4 -0.00251 0.00074 0.00253
Ga5 -0.00153 -0.00151 0.00150
Ga6 0.00329 0.00136 -0.00331
Ga7 -0.00339 0.00067 0.00208
Ga8 -0.00188 -0.00261 0.00103
Ga9 0.00203 0.00014 -0.00087
Ga10 0.00909 0.01378 0.00123
Ga11 -0.00211 0.00291 -0.00032
Ga12 0.00511 0.00011 -0.01451
Ga13 -0.00091 -0.00080 -0.00022
Ga14 -0.00245 0.00020 -0.00130
Ga15 0.00167 0.00127 -0.00474
Ga16 0.00344 -0.00165 -0.00180

Ga1 moved by -0.00769 -0.00769 0.01033
Co1 0.00103 0.00162 -0.00042
Co2 -0.00029 0.00368 0.00409
Zn1 0.00158 -0.00062 -0.00052
Zn2 -0.00327 -0.00022 -0.00522
Zn3 -0.01846 -0.00056 0.01122
Zn4 0.00076 -0.00035 0.00044
Zn5 -0.00001 -0.00077 -0.00052
Zn6 -0.00240 -0.02000 0.01022
Ga1 0.03790 0.03123 -0.04302
Ga2 -0.00215 0.00484 -0.00469
Ga3 -0.00015 -0.00159 -0.00037
Ga4 0.00453 0.00268 -0.00471
Ga5 -0.00180 -0.00062 0.00072
Ga6 -0.00196 -0.00402 0.00693
Ga7 0.00065 0.00075 0.00158
Ga8 -0.00023 -0.00073 0.00117
Ga9 -0.00303 0.00051 -0.00272
Ga10 -0.00811 -0.01418 -0.00463
Ga11 0.00149 -0.00193 0.00394
Ga12 -0.00427 -0.00063 0.01888
Ga13 -0.00190 -0.00192 -0.00120
Ga14 -0.00025 -0.00302 -0.00014
Ga15 0.00096 0.00150 0.00579
Ga16 -0.00062 0.00435 0.00319

Ga2 moved by -0.00769 0.00768 0.01034
Co1 0.00141 -0.00106 -0.00040
Co2 0.00357 0.00026 0.00387
Zn1 -0.00021 -0.00079 -0.00015
Zn2 -0.00081 0.01864 0.01168
Zn3 -0.00044 -0.00132 -0.00104
Zn4 -0.00035 0.00282 -0.00462
Zn5 -0.02038 0.00233 0.01107
Zn6 0.00014 -0.00009 -0.00160
Ga1 -0.01198 0.00955 -0.00404
Ga2 0.02921 -0.03447 -0.04360
Ga3 0.00067 -0.00035 -0.00227
Ga4 0.00007 0.00331 0.00039
Ga5 -0.00396 -0.00266 0.00330
Ga6 0.00120 -0.00147 0.00170
Ga7 0.00169 0.00288 0.00454
Ga8 -0.00097 -0.00387 0.00072
Ga9 0.00042 -0.00327 -0.00563
Ga10 -0.00127 -0.00144 -0.00140
Ga11 -0.00025 0.00081 0.00675
Ga12 0.00172 -0.00107 0.00200
Ga13 -0.00100 0.00107 -0.00142
Ga14 0.00180 0.00011 -0.00326
Ga15 -0.00108 0.00397 0.00584
Ga16 0.00081 0.00610 0.01754

Ga2 moved by 0.00769 -0.00768 -0.01034
Co1 -0.00143 0.00100 0.00035
Co2 -0.00383 -0.00035 -0.00416
Zn1 0.00084 0.00014 0.00015
Zn2 0.00020 -0.01913 -0.01232
Zn3 0.00018 0.00105 -0.00019
Zn4 0.00071 -0.00273 0.00589
Zn5 0.01823 -0.00332 -0.00965
Zn6 0.00090 0.00111 0.00075
Ga1 0.01592 -0.00776 0.00204
Ga2 -0.03005 0.03854 0.03979
Ga3 0.00201 -0.00108 -0.00143
Ga4 0.00205 0.00007 -0.00261
Ga5 0.00062 0.00052 -0.00107
Ga6 0.00023 -0.00123 0.00197
Ga7 -0.00441 -0.00145 -0.00088
Ga8 -0.00116 0.00059 0.00147
Ga9 -0.00132 0.00401 0.00206
Ga10 0.00189 0.00044 -0.00223
Ga11 -0.00043 0.00027 -0.00351
Ga12 -0.00074 0.00043 0.00159
Ga13 -0.00182 -0.00378 0.00003
Ga14 -0.00456 -0.00305 0.00181
Ga15 0.00382 -0.00104 -0.00449
Ga16 0.00214 -0.00325 -0.01536

Ga2 moved by 0.00768 -0.00769 0.01034
Co1 -0.00131 -0.00100 -0.00110
Co2 0.03492 0.00662 0.02690
Zn1 0.00048 -0.00159 0.00070
Zn2 -0.00140 -0.00165 -0.00257
Zn3 0.00067 0.00027 -0.00028
Zn4 0.01076 -0.02775 0.02001
Zn5 0.00250 -0.00036 -0.00243
Zn6 0.00054 0.00004 -0.00010
Ga1 0.01703 -0.00995 -0.00461
Ga2 -0.06322 0.03286 -0.06428
Ga3 0.00243 -0.00074 -0.00231
Ga4 0.00081 0.00074 -0.00006
Ga5 -0.00385 -0.00312 0.00313
Ga6 -0.00012 -0.00130 0.00150
Ga7 0.00002 0.00308 0.00461
Ga8 0.00146 -0.00037 0.00224
Ga9 -0.00002 0.00191 -0.00279
Ga10 0.00343 0.00039 -0.00253
Ga11 0.00106 0.00403 0.00890
Ga12 0.00234 -0.00488 0.00784
Ga13 -0.00212 -0.00409 -0.00121
Ga14 -0.00527 -0.00169 -0.00458
Ga15 0.00139 0.00151 -0.00023
Ga16 -0.00255 0.00705 0.01326

Ga2 moved by -0.00768 0.00769 -0.01034
Co1 0.00133 0.00104 0.00103
Co2 -0.03303 -0.00589 -0.02579
Zn1 0.00016 0.00094 -0.00068
Zn2 0.00078 0.00246 0.00266
Zn3 -0.00091 -0.00051 -0.00093
Zn4 -0.01101 0.03001 -0.02015
Zn5 -0.00341 -0.00071 0.00330
Zn6 0.00048 0.00095 -0.00079
Ga1 -0.01306 0.01166 0.00220
Ga2 0.05953 -0.03291 0.06094
Ga3 0.00026 -0.00069 -0.00136
Ga4 0.00129 0.00262 -0.00213
Ga5 0.00051 0.00097 -0.00092
Ga6 0.00157 -0.00140 0.00220
Ga7 -0.00274 -0.00158 -0.00089
Ga8 -0.00358 -0.00297 0.00000
Ga9 -0.00080 -0.00107 -0.00081
Ga10 -0.00278 -0.00138 -0.00112
Ga11 -0.00164 -0.00305 -0.00571
Ga12 -0.00135 0.00415 -0.00412
Ga13 -0.00070 0.00138 -0.00017
Ga14 0.00249 -0.00121 0.00317
Ga15 0.00134 0.00130 0.00164
Ga16 0.00526 -0.00410 -0.01157

Ga2 moved by 0.00769 0.00769 -0.01033
Co1 0.00047 0.00039 0.00085
Co2 0.00791 0.00315 0.00170
Zn1 -0.00054 0.00097 -0.00038
Zn2 -0.00163 -0.00079 0.00052
Zn3 -0.00034 0.00004 -0.00011
Zn4 -0.01057 0.02210 -0.01383
Zn5 0.01562 -0.00542 -0.00955
Zn6 0.00066 0.00072 -0.00067
Ga1 0.00303 -0.00262 0.00155
Ga2 -0.04430 -0.04704 0.03732
Ga3 0.00078 -0.00057 -0.00111
Ga4 0.00254 0.00219 -0.00285
Ga5 0.00208 0.00197 -0.00293
Ga6 0.00026 -0.00137 0.00192
Ga7 -0.00176 -0.00048 0.00244
Ga8 -0.00198 -0.00236 0.00168
Ga9 0.01451 0.01963 0.00043
Ga10 0.00319 -0.00040 -0.00197
Ga11 -0.00041 -0.00292 -0.00681
Ga12 0.00010 0.00145 -0.00016
Ga13 -0.00156 0.00143 -0.00005
Ga14 0.00764 0.01336 0.00142
Ga15 0.00246 0.00058 -0.00127
Ga16 0.00184 -0.00401 -0.00814

Ga2 moved by -0.00769 -0.00769 0.01033
Co1 -0.00049 -0.00044 -0.00089
Co2 -0.00833 -0.00334 -0.00198
Zn1 0.00119 -0.00161 0.00042
Zn2 0.00099 0.00158 -0.00042
Zn3 0.00011 -0.00031 -0.00110
Zn4 0.01030 -0.02099 0.01456
Zn5 -0.01739 0.00469 0.01079
Zn6 0.00037 0.00029 -0.00022
Ga1 0.00022 0.00473 -0.00375
Ga2 0.04514 0.04889 -0.04047
Ga3 0.00191 -0.00088 -0.00256
Ga4 -0.00037 0.00116 0.00065
Ga5 -0.00539 -0.00409 0.00515
Ga6 0.00117 -0.00133 0.00176
Ga7 -0.00091 0.00193 0.00126
Ga8 -0.00016 -0.00096 0.00050
Ga9 -0.01638 -0.01987 -0.00427
Ga10 -0.00252 -0.00057 -0.00164
Ga11 -0.00028 0.00384 0.01003
Ga12 0.00088 -0.00213 0.00376
Ga13 -0.00126 -0.00414 -0.00133
Ga14 -0.01003 -0.01558 -0.00273
Ga15 0.00024 0.00225 0.00270
Ga16 0.00098 0.00687 0.00977

Ga9 moved by -0.00769 0.00768 0.01034
Co1 -0.00029 -0.00339 0.00396
Co2 0.00121 -0.00164 -0.00041
Zn1 0.00081 0.00020 -0.00027
Zn2 -0.01828 0.00064 0.01173
Zn3 -0.00284 0.00027 -0.00583
Zn4 0.00140 0.00051 0.00004
Zn5 -0.00346 0.01978 0.01134
Zn6 0.00107 0.00084 -0.00157
Ga1 -0.00070 0.00066 -0.00207
Ga2 0.00284 0.00018 -0.00551
Ga3 0.00257 0.00120 -0.00141
Ga4 -0.00054 -0.00157 -0.00370
Ga5 -0.00651 -0.00076 0.01814
Ga6 0.00133 -0.00241 0.00182
Ga7 -0.00205 0.00054 0.00700
Ga8 -0.00361 0.00086 0.00638
Ga9 0.03582 -0.03031 -0.04377
Ga10 -0.00035 0.00011 -0.00230
Ga11 -0.00228 -0.00207 0.00436
Ga12 0.00033 -0.00072 0.00169
Ga13 -0.01018 0.01249 -0.00351
Ga14 -0.00279 -0.00037 0.00071
Ga15 0.00317 0.00138 0.00046
Ga16 0.00333 0.00357 0.00272

Ga9 moved by 0.00769 -0.00768 -0.01034
Co1 0.00035 0.00369 -0.00424
Co2 -0.00112 0.00162 0.00035
Zn1 -0.00018 -0.00084 0.00028
Zn2 0.01877 -0.00003 -0.01237
Zn3 0.00276 -0.00063 0.00468
Zn4 -0.00113 -0.00025 0.00116
Zn5 0.00239 -0.01967 -0.00990
Zn6 -0.00003 0.00017 0.00071
Ga1 0.00404 0.00147 -0.00013
Ga2 -0.00438 0.00241 0.00186
Ga3 0.00011 -0.00261 -0.00229
Ga4 0.00278 0.00494 0.00145
Ga5 0.00304 -0.00149 -0.01515
Ga6 0.00011 -0.00026 0.00183
Ga7 -0.00074 0.00093 -0.00366
Ga8 0.00138 -0.00422 -0.00423
Ga9 -0.03817 0.03035 0.04001
Ga10 0.00099 -0.00110 -0.00132
Ga11 0.00164 0.00310 -0.00078
Ga12 0.00066 0.00009 0.00191
Ga13 0.00770 -0.01581 0.00232
Ga14 0.00003 -0.00244 -0.00213
Ga15 -0.00051 0.00144 0.00093
Ga16 -0.00048 -0.00087 -0.00130

Ga9 moved by 0.00768 -0.00769 0.01034
Co1 -0.00638 -0.03504 0.02688
Co2 0.00097 0.00134 -0.00094
Zn1 0.00166 -0.00054 0.00054
Zn2 0.00147 0.00157 -0.00242
Zn3 0.02798 -0.01075 0.01890
Zn4 -0.00027 -0.00085 0.00084
Zn5 -0.00050 -0.00373 -0.00245
Zn6 0.00098 0.00052 -0.00017
Ga1 0.00456 0.00186 -0.00129
Ga2 -0.00260 0.00035 -0.00299
Ga3 0.00045 -0.00380 -0.00260
Ga4 0.00110 0.00566 -0.00508
Ga5 -0.00739 0.00286 0.01346
Ga6 0.00554 -0.00264 0.00809
Ga7 -0.00512 -0.00063 0.00873
Ga8 -0.00106 -0.00166 0.00010
Ga9 -0.03191 0.06358 -0.06401
Ga10 0.00047 -0.00186 -0.00245
Ga11 -0.00286 -0.00072 0.00486
Ga12 0.00017 0.00014 0.00128
Ga13 0.00978 -0.01687 -0.00437
Ga14 -0.00048 -0.00095 0.00039
Ga15 0.00005 -0.00145 0.00183
Ga16 0.00341 0.00360 0.00285

Ga9 moved by -0.00768 0.00769 -0.01034
Co1 0.00562 0.03317 -0.02577
Co2 -0.00097 -0.00140 0.00088
Zn1 -0.00102 -0.00011 -0.00052
Zn2 -0.00227 -0.00096 0.00250
Zn3 -0.03025 0.01100 -0.02147
Zn4 0.00051 0.00110 0.00038
Zn5 -0.00049 0.00259 0.00332
Zn6 0.00009 0.00051 -0.00073
Ga1 -0.00123 0.00028 -0.00088
Ga2 0.00099 0.00218 -0.00068
Ga3 0.00224 0.00236 -0.00114
Ga4 0.00111 -0.00227 0.00286
Ga5 0.00382 -0.00489 -0.01097
Ga6 -0.00403 -0.00006 -0.00430
Ga7 0.00245 0.00200 -0.00547
Ga8 -0.00106 -0.00169 0.00211
Ga9 0.03364 -0.06067 0.06075
Ga10 0.00017 0.00086 -0.00114
Ga11 0.00215 0.00174 -0.00123
Ga12 0.00085 -0.00079 0.00234
Ga13 -0.01218 0.01352 0.00276
Ga14 -0.00226 -0.00185 -0.00176
Ga15 0.00268 0.00427 -0.00040
Ga16 -0.00056 -0.00088 -0.00144

Ga9 moved by 0.00769 0.00769 -0.01033
Co1 0.00931 0.04420 -0.03125
Co2 -0.00170 0.00061 0.00062
Zn1 -0.00025 -0.00146 0.00002
Zn2 0.01559 -0.00274 -0.01016
Zn3 -0.00486 -0.00007 -0.00122
Zn4 -0.00035 0.00030 0.00039
Zn5 -0.00266 -0.00041 0.00301
Zn6 -0.00038 0.00034 0.00066
Ga1 0.00418 0.00049 -0.00047
Ga2 0.01736 0.01903 0.00041
Ga3 0.00139 0.00332 -0.00119
Ga4 0.01676 0.00984 0.00305
Ga5 0.00298 -0.00494 -0.01833
Ga6 -0.00257 0.00078 -0.00205
Ga7 -0.00071 0.00216 -0.00260
Ga8 0.00078 -0.00296 -0.00106
Ga9 -0.05250 -0.07491 0.06250
Ga10 0.00075 -0.00049 -0.00170
Ga11 0.00308 0.00405 -0.00409
Ga12 0.00062 -0.00083 0.00196
Ga13 -0.00723 0.00134 0.00310
Ga14 -0.00021 -0.00151 -0.00131
Ga15 -0.00015 0.00326 -0.00085
Ga16 0.00079 0.00059 0.00058

Ga9 moved by -0.00769 -0.00769 0.01033
Co1 -0.00969 -0.04744 0.03332
Co2 0.00173 -0.00061 -0.00064
Zn1 0.00086 0.00084 -0.00001
Zn2 -0.01538 0.00306 0.00973
Zn3 0.00479 -0.00029 0.00021
Zn4 0.00060 -0.00003 0.00081
Zn5 0.00165 -0.00082 -0.00226
Zn6 0.00144 0.00069 -0.00156
Ga1 -0.00084 0.00160 -0.00173
Ga2 -0.01791 -0.01543 -0.00380
Ga3 0.00130 -0.00479 -0.00257
Ga4 -0.01528 -0.00686 -0.00547
Ga5 -0.00648 0.00297 0.02143
Ga6 0.00408 -0.00347 0.00575
Ga7 -0.00206 -0.00079 0.00592
Ga8 -0.00292 -0.00038 0.00327
Ga9 0.05087 0.07874 -0.06836
Ga10 -0.00015 -0.00048 -0.00190
Ga11 -0.00381 -0.00301 0.00766
Ga12 0.00038 0.00019 0.00166
Ga13 0.00443 -0.00396 -0.00455
Ga14 -0.00255 -0.00133 -0.00011
Ga15 0.00287 -0.00052 0.00234
Ga16 0.00204 0.00214 0.00086

Ga13 moved by -0.00769 0.00768 0.01034
Co1 -0.04810 0.00955 0.03366
Co2 -0.00070 -0.00164 -0.00060
Zn1 0.00024 -0.00106 0.00039
Zn2 -0.00071 -0.00455 0.00103
Zn3 0.00108 -0.00059 -0.00047
Zn4 0.00289 0.01528 0.01017
Zn5 -0.00020 -0.00138 -0.00048
Zn6 0.00000 -0.00165 -0.00329
Ga1 0.00166 0.00178 -0.00115
Ga2 -0.00019 0.00376 -0.00246
Ga3 -0.00094 -0.00657 -0.00582
Ga4 -0.00311 0.00166 -0.00165
Ga5 -0.00553 0.00252 0.00707
Ga6 0.00490 0.00350 0.02222
Ga7 -0.00071 -0.00032 0.00210
Ga8 -0.00238 -0.00112 0.00527
Ga9 -0.00935 0.01705 -0.00629
Ga10 0.00025 0.00069 -0.00131
Ga11 -0.00236 -0.00075 0.00355
Ga12 0.00190 0.00104 0.00410
Ga13 0.07811 -0.05344 -0.06781
Ga14 -0.01825 0.01639 -0.00283
Ga15 -0.00084 -0.00148 0.00442
Ga16 0.00232 0.00135 0.00019

Ga13 moved by 0.00769 -0.00768 -0.01034
Co1 0.04481 -0.00918 -0.03157
Co2 0.00074 0.00161 0.00059
Zn1 0.00041 0.00043 -0.00040
Zn2 -0.00004 0.00499 -0.00083
Zn3 -0.00132 0.00035 -0.00074
Zn4 -0.00294 -0.01587 -0.00937
Zn5 -0.00083 0.00032 0.00133
Zn6 0.00083 0.00266 0.00231
Ga1 0.00172 0.00038 -0.00106
Ga2 -0.00127 -0.00107 -0.00120
Ga3 0.00370 0.00513 0.00210
Ga4 0.00519 0.00168 -0.00065
Ga5 0.00225 -0.00455 -0.00488
Ga6 -0.00333 -0.00603 -0.01768
Ga7 -0.00198 0.00174 0.00161
Ga8 0.00018 -0.00214 -0.00342
Ga9 0.00798 -0.01575 0.00247
Ga10 0.00035 -0.00164 -0.00230
Ga11 0.00163 0.00173 0.00013
Ga12 -0.00090 -0.00164 -0.00049
Ga13 -0.07766 0.05134 0.06410
Ga14 0.01643 -0.02010 0.00170
Ga15 0.00355 0.00423 -0.00298
Ga16 0.00050 0.00136 0.00123

Ga13 moved by 0.00768 -0.00769 0.01034
Co1 0.00807 -0.00319 -0.00183
Co2 0.00050 -0.00039 -0.00079
Zn1 -0.00015 -0.00057 -0.00048
Zn2 -0.01020 -0.02081 0.01398
Zn3 -0.00091 -0.00143 -0.00021
Zn4 -0.00135 0.00116 0.00034
Zn5 -0.00054 -0.00071 0.00085
Zn6 0.01781 0.00584 0.00973
Ga1 0.00128 0.00067 -0.00210
Ga2 -0.00108 -0.00118 -0.00244
Ga3 0.00308 0.00271 -0.00427
Ga4 0.00371 0.00176 -0.00051
Ga5 -0.00240 0.00042 0.00041
Ga6 0.00122 0.00404 0.01087
Ga7 0.00229 -0.00220 0.00582
Ga8 -0.00092 0.00149 0.00900
Ga9 0.00837 -0.01455 -0.00383
Ga10 0.00143 -0.00101 0.00020
Ga11 -0.00076 0.00110 0.00096
Ga12 0.00179 0.00086 0.00367
Ga13 -0.04760 0.04693 -0.03929
Ga14 0.01487 -0.02184 -0.00323
Ga15 0.00078 -0.00059 0.00288
Ga16 0.00072 0.00149 0.00025

Ga13 moved by -0.00768 0.00769 -0.01034
Co1 -0.00763 0.00304 0.00153
Co2 -0.00048 0.00031 0.00076
Zn1 0.00077 -0.00007 0.00048
Zn2 0.01010 0.02229 -0.01445
Zn3 0.00062 0.00116 -0.00095
Zn4 0.00161 -0.00074 0.00097
Zn5 -0.00049 -0.00035 -0.00001
Zn6 -0.01603 -0.00450 -0.01024
Ga1 0.00205 0.00142 -0.00010
Ga2 -0.00033 0.00387 -0.00120
Ga3 -0.00032 -0.00413 0.00062
Ga4 -0.00162 0.00160 -0.00172
Ga5 -0.00094 -0.00252 0.00180
Ga6 0.00018 -0.00655 -0.00698
Ga7 -0.00499 0.00361 -0.00215
Ga8 -0.00116 -0.00490 -0.00718
Ga9 -0.00968 0.01579 0.00036
Ga10 -0.00086 0.00005 -0.00380
Ga11 0.00016 -0.00012 0.00261
Ga12 -0.00080 -0.00148 -0.00006
Ga13 0.04253 -0.05050 0.03841
Ga14 -0.01671 0.01814 0.00159
Ga15 0.00194 0.00337 -0.00147
Ga16 0.00209 0.00120 0.00117

Ga13 moved by 0.00769 0.00769 -0.01033
Co1 0.03369 -0.00565 -0.02612
Co2 -0.00131 0.00114 0.00083
Zn1 0.00124 -0.00074 -0.00033
Zn2 0.01083 0.03062 -0.02102
Zn3 -0.00002 0.00086 -0.00130
Zn4 -0.00102 0.00245 0.00328
Zn5 -0.00058 0.00002 -0.00012
Zn6 0.00372 0.00029 0.00263
Ga1 0.00271 0.00109 -0.00061
Ga2 -0.00120 0.00414 -0.00142
Ga3 0.01538 0.00989 0.00151
Ga4 0.00415 0.00062 -0.00056
Ga5 -0.00021 -0.00374 -0.00159
Ga6 -0.00322 -0.00675 -0.01033
Ga7 -0.00332 0.00286 -0.00021
Ga8 -0.00014 -0.00518 -0.00646
Ga9 -0.00435 0.00068 0.00180
Ga10 0.00013 0.00040 -0.00267
Ga11 0.00200 -0.00109 0.00049
Ga12 0.00056 -0.00021 0.00283
Ga13 -0.06224 -0.03555 0.06260
Ga14 -0.00084 -0.00317 0.00041
Ga15 0.00316 0.00545 -0.00499
Ga16 0.00087 0.00158 0.00134

Ga13 moved by -0.00769 -0.00769 0.01033
Co1 -0.03561 0.00641 0.02726
Co2 0.00128 -0.00114 -0.00089
Zn1 -0.00062 0.00013 0.00034
Zn2 -0.01094 -0.02798 0.01965
Zn3 -0.00025 -0.00113 0.00011
Zn4 0.00125 -0.00203 -0.00199
Zn5 -0.00045 -0.00110 0.00096
Zn6 -0.00281 0.00069 -0.00349
Ga1 0.00061 0.00105 -0.00160
Ga2 -0.00022 -0.00144 -0.00222
Ga3 -0.01331 -0.01172 -0.00538
Ga4 -0.00204 0.00270 -0.00170
Ga5 -0.00310 0.00168 0.00384
Ga6 0.00474 0.00429 0.01428
Ga7 0.00062 -0.00146 0.00389
Ga8 -0.00204 0.00183 0.00824
Ga9 0.00340 -0.00013 -0.00541
Ga10 0.00052 -0.00138 -0.00090
Ga11 -0.00264 0.00207 0.00313
Ga12 0.00043 -0.00043 0.00077
Ga13 0.06169 0.03011 -0.06371
Ga14 -0.00203 0.00056 -0.00181
Ga15 -0.00046 -0.00272 0.00653
Ga16 0.00195 0.00113 0.00009
```

### The stretched cell

Its vectors, as rows in Å, are:

```
-4.2004   4.1957   5.6825
 4.1957  -4.2004   5.6825
 4.2105   4.2105  -5.6860
```

It returned this stress in GPa, positive in tension:

```
 0.9789  -0.0082  -0.0057
-0.0082   0.9789  -0.0057
-0.0057  -0.0057   0.9496
```

So its pressure is -0.9639 GPa from the relaxed cell's -0.0052, at a volume +1.20% from it. The largest force left on an atom is 3.3 meV/Å. Its displaced cells returned these forces in eV/Å, with the shifts in Å:

```
at rest
Co1 -0.00028 0.00028 0.00000
Co2 0.00028 -0.00028 0.00000
Zn1 0.00028 -0.00028 0.00000
Zn2 -0.00028 0.00028 0.00000
Zn3 0.00073 0.00073 0.00037
Zn4 -0.00073 -0.00073 -0.00037
Zn5 0.00021 0.00021 0.00180
Zn6 -0.00021 -0.00021 -0.00180
Ga1 0.00130 0.00249 -0.00024
Ga2 0.00212 0.00235 -0.00105
Ga3 0.00235 0.00212 -0.00105
Ga4 0.00249 0.00130 -0.00024
Ga5 -0.00130 -0.00249 0.00024
Ga6 -0.00212 -0.00235 0.00105
Ga7 -0.00235 -0.00212 0.00105
Ga8 -0.00249 -0.00130 0.00024
Ga9 -0.00228 -0.00138 -0.00187
Ga10 -0.00138 -0.00228 -0.00187
Ga11 0.00138 0.00228 0.00187
Ga12 0.00228 0.00138 0.00187
Ga13 -0.00233 -0.00154 -0.00016
Ga14 -0.00154 -0.00233 -0.00016
Ga15 0.00154 0.00233 0.00016
Ga16 0.00233 0.00154 0.00016

Co1 moved by -0.00767 0.00766 0.01037
Co1 0.09227 -0.09225 -0.12391
Co2 0.00013 -0.00016 0.00025
Zn1 0.00264 0.00314 0.00378
Zn2 -0.00369 -0.00199 0.00360
Zn3 0.00101 0.00042 -0.00032
Zn4 -0.00614 0.00465 0.00780
Zn5 0.00067 0.00582 0.00177
Zn6 -0.00573 -0.00073 -0.00184
Ga1 0.00063 0.00147 -0.00140
Ga2 0.00208 0.00159 -0.00252
Ga3 0.00908 0.03353 0.02311
Ga4 -0.00358 0.00502 -0.00064
Ga5 -0.01230 0.04023 0.03064
Ga6 0.00025 -0.00250 0.00464
Ga7 -0.00079 -0.00238 0.00096
Ga8 -0.00178 -0.00117 -0.00003
Ga9 -0.00237 -0.00363 0.00181
Ga10 -0.00099 -0.00381 -0.00173
Ga11 -0.03217 -0.00524 0.02724
Ga12 0.00337 0.00131 0.00030
Ga13 -0.04201 0.00889 0.02835
Ga14 -0.00182 -0.00311 -0.00030
Ga15 -0.00203 0.00857 -0.00041
Ga16 0.00325 0.00235 -0.00115

Co1 moved by 0.00767 -0.00766 -0.01037
Co1 -0.09286 0.09278 0.12393
Co2 0.00043 -0.00040 -0.00025
Zn1 -0.00201 -0.00368 -0.00375
Zn2 0.00314 0.00260 -0.00363
Zn3 0.00042 0.00101 0.00107
Zn4 0.00464 -0.00613 -0.00855
Zn5 -0.00024 -0.00541 0.00183
Zn6 0.00526 0.00030 -0.00176
Ga1 0.00192 0.00355 0.00096
Ga2 0.00213 0.00316 0.00047
Ga3 -0.00510 -0.03122 -0.02641
Ga4 0.00879 -0.00244 0.00023
Ga5 0.00931 -0.04221 -0.02826
Ga6 -0.00455 -0.00232 -0.00261
Ga7 -0.00391 -0.00185 0.00110
Ga8 -0.00326 -0.00132 0.00041
Ga9 -0.00230 0.00081 -0.00547
Ga10 -0.00177 -0.00075 -0.00196
Ga11 0.03299 0.00908 -0.02233
Ga12 0.00125 0.00142 0.00339
Ga13 0.04034 -0.01236 -0.03058
Ga14 -0.00116 -0.00162 0.00006
Ga15 0.00509 -0.00368 0.00067
Ga16 0.00145 0.00069 0.00143

Co1 moved by 0.00767 0.00767 -0.01036
Co1 -0.09327 -0.09267 0.12373
Co2 0.00036 -0.00021 -0.00027
Zn1 -0.00002 -0.00059 0.00092
Zn2 0.00528 0.00579 -0.00824
Zn3 -0.00150 0.00416 -0.00337
Zn4 0.00269 -0.00290 -0.00408
Zn5 -0.00044 0.00584 0.00182
Zn6 0.00543 -0.00088 -0.00179
Ga1 0.00027 0.00252 0.00129
Ga2 0.00151 0.00251 -0.00083
Ga3 0.00605 0.00842 -0.00036
Ga4 0.00021 0.00122 -0.00386
Ga5 -0.00127 -0.00482 -0.00347
Ga6 0.00397 0.00131 0.00168
Ga7 -0.00232 -0.00278 0.00117
Ga8 -0.00243 -0.00227 0.00171
Ga9 0.00859 0.04101 -0.03167
Ga10 -0.00238 -0.00158 -0.00057
Ga11 0.04080 0.01275 -0.02607
Ga12 0.00304 0.00042 0.00312
Ga13 0.03147 -0.00913 -0.02616
Ga14 -0.00296 -0.00244 -0.00016
Ga15 -0.00531 0.03418 -0.02463
Ga16 0.00224 0.00014 0.00011

Zn1 moved by -0.00767 0.00766 0.01037
Co1 0.00232 0.00399 0.00376
Co2 -0.00342 -0.00283 0.00361
Zn1 0.02712 -0.02748 -0.05425
Zn2 -0.00023 0.00023 0.00007
Zn3 0.00016 0.00205 0.00084
Zn4 -0.00209 -0.00017 0.00013
Zn5 0.00034 0.00006 0.00228
Zn6 -0.00010 -0.00029 -0.00263
Ga1 0.00208 0.00348 -0.00036
Ga2 0.00269 0.00304 -0.00133
Ga3 0.00135 0.00119 -0.00276
Ga4 0.00947 0.01959 0.01235
Ga5 0.00457 -0.00181 0.00200
Ga6 -0.00354 0.01376 0.01140
Ga7 -0.00374 -0.00233 0.00164
Ga8 -0.00255 -0.00207 0.00015
Ga9 -0.00294 -0.00186 -0.00229
Ga10 -0.00026 -0.00149 -0.00348
Ga11 0.00152 0.00362 0.00245
Ga12 -0.01354 0.00261 0.01218
Ga13 -0.00328 -0.00247 -0.00032
Ga14 -0.01997 -0.00913 0.01235
Ga15 0.00250 0.00230 0.00027
Ga16 0.00155 -0.00398 0.00192

Zn1 moved by 0.00767 -0.00766 -0.01037
Co1 -0.00293 -0.00343 -0.00377
Co2 0.00397 0.00232 -0.00362
Zn1 -0.02723 0.02759 0.05431
Zn2 -0.00033 0.00033 -0.00005
Zn3 0.00130 -0.00062 -0.00008
Zn4 0.00065 -0.00128 -0.00087
Zn5 0.00009 0.00036 0.00135
Zn6 -0.00029 -0.00018 -0.00106
Ga1 0.00050 0.00151 -0.00010
Ga2 0.00153 0.00168 -0.00080
Ga3 0.00328 0.00306 0.00063
Ga4 -0.00395 -0.01622 -0.01235
Ga5 -0.00712 -0.00310 -0.00141
Ga6 -0.00067 -0.01953 -0.00992
Ga7 -0.00098 -0.00188 0.00050
Ga8 -0.00242 -0.00054 0.00033
Ga9 -0.00164 -0.00087 -0.00147
Ga10 -0.00250 -0.00300 -0.00028
Ga11 0.00121 0.00095 0.00133
Ga12 0.01915 0.00012 -0.00906
Ga13 -0.00140 -0.00060 0.00000
Ga14 0.01610 0.00393 -0.01220
Ga15 0.00061 0.00237 0.00006
Ga16 0.00305 0.00703 -0.00148

Zn1 moved by 0.00767 0.00767 -0.01036
Co1 -0.00089 -0.00031 0.00048
Co2 0.00610 0.00552 -0.00783
Zn1 -0.05303 -0.05405 0.05392
Zn2 -0.00022 0.00032 -0.00006
Zn3 0.00040 0.00290 -0.00013
Zn4 0.00144 -0.00105 -0.00088
Zn5 0.00006 0.00004 0.00201
Zn6 -0.00037 -0.00036 -0.00163
Ga1 0.00110 0.00196 0.00046
Ga2 0.00159 0.00244 -0.00189
Ga3 0.00175 0.00084 -0.00033
Ga4 0.00257 0.00527 0.00513
Ga5 0.00281 -0.00236 0.00565
Ga6 -0.00342 -0.00282 0.00187
Ga7 -0.00227 -0.00261 0.00024
Ga8 -0.00298 -0.00152 0.00092
Ga9 -0.00292 -0.00156 -0.00124
Ga10 -0.00486 0.01238 -0.01136
Ga11 0.00119 0.00164 0.00250
Ga12 0.01767 -0.00239 -0.00801
Ga13 -0.00201 -0.00176 -0.00070
Ga14 0.02498 0.00488 -0.01896
Ga15 0.00132 0.00269 -0.00037
Ga16 0.00998 0.02992 -0.01979

Zn3 moved by -0.00767 0.00766 0.01037
Co1 0.00017 -0.00018 -0.00046
Co2 -0.00525 0.00529 0.00794
Zn1 0.00057 0.00189 0.00047
Zn2 -0.00251 -0.00001 0.00049
Zn3 0.05386 -0.05279 -0.05369
Zn4 -0.00075 -0.00061 -0.00020
Zn5 0.00042 -0.00002 0.00157
Zn6 -0.00012 -0.00038 -0.00186
Ga1 -0.01416 -0.00139 0.00978
Ga2 0.00261 0.00213 -0.00154
Ga3 0.00264 0.00256 -0.00067
Ga4 0.00359 0.00097 -0.00099
Ga5 -0.00071 -0.00260 -0.00030
Ga6 -0.00204 0.00155 -0.00435
Ga7 -0.02905 0.00461 0.01955
Ga8 -0.00197 -0.00134 0.00109
Ga9 -0.00623 -0.00123 -0.00740
Ga10 -0.00879 0.02613 0.01794
Ga11 0.00105 0.00225 0.00227
Ga12 0.00241 0.00075 0.00120
Ga13 -0.00233 -0.00233 -0.00073
Ga14 -0.00149 -0.00276 0.00071
Ga15 0.00205 0.00117 -0.00049
Ga16 0.00604 0.01634 0.00965

Zn3 moved by 0.00767 -0.00766 -0.01037
Co1 -0.00070 0.00076 0.00046
Co2 0.00578 -0.00587 -0.00794
Zn1 0.00000 -0.00245 -0.00048
Zn2 0.00196 0.00057 -0.00049
Zn3 -0.05284 0.05378 0.05443
Zn4 -0.00073 -0.00086 -0.00055
Zn5 0.00002 0.00043 0.00201
Zn6 -0.00032 -0.00004 -0.00172
Ga1 0.01602 0.00608 -0.00986
Ga2 0.00158 0.00256 -0.00056
Ga3 0.00208 0.00169 -0.00143
Ga4 0.00141 0.00175 0.00044
Ga5 -0.00189 -0.00237 0.00078
Ga6 -0.00215 -0.00640 0.00651
Ga7 0.02619 -0.00926 -0.01859
Ga8 -0.00297 -0.00126 -0.00059
Ga9 0.00153 -0.00148 0.00361
Ga10 0.00560 -0.02884 -0.02052
Ga11 0.00173 0.00232 0.00147
Ga12 0.00212 0.00197 0.00253
Ga13 -0.00233 -0.00077 0.00040
Ga14 -0.00159 -0.00188 -0.00106
Ga15 0.00118 0.00353 0.00089
Ga16 -0.00166 -0.01398 -0.00971

Zn3 moved by 0.00767 0.00767 -0.01036
Co1 -0.00265 0.00388 -0.00373
Co2 0.00388 -0.00265 -0.00373
Zn1 0.00079 0.00104 -0.00050
Zn2 0.00104 0.00079 -0.00050
Zn3 -0.02646 -0.02646 0.05435
Zn4 -0.00079 -0.00079 -0.00048
Zn5 0.00021 0.00021 0.00141
Zn6 -0.00033 -0.00033 -0.00109
Ga1 0.01725 0.00406 -0.01067
Ga2 0.00211 0.00156 -0.00111
Ga3 0.00156 0.00211 -0.00111
Ga4 0.00406 0.01725 -0.01067
Ga5 -0.00056 -0.00316 0.00061
Ga6 -0.00874 0.01586 -0.01125
Ga7 0.01586 -0.00874 -0.01125
Ga8 -0.00316 -0.00056 0.00061
Ga9 -0.00799 -0.00081 -0.00345
Ga10 -0.00081 -0.00799 -0.00345
Ga11 0.00245 0.00142 0.00208
Ga12 0.00142 0.00245 0.00208
Ga13 -0.00265 -0.00023 -0.00079
Ga14 -0.00023 -0.00265 -0.00079
Ga15 0.00256 0.00117 0.00171
Ga16 0.00117 0.00256 0.00171

Zn3 moved by -0.00767 -0.00767 0.01036
Co1 0.00214 -0.00332 0.00375
Co2 -0.00332 0.00214 0.00375
Zn1 -0.00024 -0.00162 0.00050
Zn2 -0.00162 -0.00024 0.00050
Zn3 0.02859 0.02859 -0.05366
Zn4 -0.00068 -0.00068 -0.00029
Zn5 0.00022 0.00022 0.00216
Zn6 -0.00015 -0.00015 -0.00243
Ga1 -0.01570 0.00089 0.01081
Ga2 0.00211 0.00314 -0.00101
Ga3 0.00314 0.00211 -0.00101
Ga4 0.00089 -0.01570 0.01081
Ga5 -0.00203 -0.00179 -0.00011
Ga6 0.00398 -0.01978 0.01288
Ga7 -0.01978 0.00398 0.01288
Ga8 -0.00179 -0.00203 -0.00011
Ga9 0.00338 -0.00188 -0.00040
Ga10 -0.00188 0.00338 -0.00040
Ga11 0.00032 0.00317 0.00164
Ga12 0.00317 0.00032 0.00164
Ga13 -0.00199 -0.00285 0.00043
Ga14 -0.00285 -0.00199 0.00043
Ga15 0.00061 0.00350 -0.00137
Ga16 0.00350 0.00061 -0.00137

Zn5 moved by -0.00767 0.00766 0.01037
Co1 0.00035 0.00598 0.00004
Co2 -0.00545 -0.00094 -0.00010
Zn1 -0.00006 0.00003 -0.00022
Zn2 0.00034 -0.00022 -0.00014
Zn3 0.00055 0.00013 0.00017
Zn4 -0.00020 -0.00046 -0.00044
Zn5 0.03597 -0.03550 -0.02184
Zn6 -0.00007 -0.00034 -0.00213
Ga1 0.00239 0.00226 -0.00103
Ga2 -0.01666 0.00242 0.00868
Ga3 0.00216 0.00518 -0.00419
Ga4 0.00274 0.00196 0.00014
Ga5 0.00104 -0.00360 -0.00096
Ga6 -0.00226 -0.00338 0.00040
Ga7 -0.00317 -0.00192 0.00095
Ga8 -0.01813 -0.00373 0.00828
Ga9 -0.00255 0.01790 0.00806
Ga10 -0.00459 -0.00202 -0.00495
Ga11 0.00117 0.00303 0.00172
Ga12 0.00338 0.00161 0.00125
Ga13 -0.00209 -0.00278 -0.00090
Ga14 -0.00226 -0.00253 0.00007
Ga15 0.00402 0.01765 0.00825
Ga16 0.00338 -0.00073 -0.00110

Zn5 moved by 0.00767 -0.00766 -0.01037
Co1 -0.00092 -0.00543 -0.00003
Co2 0.00602 0.00039 0.00010
Zn1 0.00060 -0.00057 0.00019
Zn2 -0.00084 0.00072 0.00008
Zn3 0.00092 0.00136 0.00060
Zn4 -0.00128 -0.00100 -0.00029
Zn5 -0.03633 0.03676 0.02604
Zn6 -0.00037 -0.00009 -0.00146
Ga1 0.00019 0.00273 0.00057
Ga2 0.02201 0.00222 -0.01136
Ga3 0.00257 -0.00105 0.00207
Ga4 0.00223 0.00064 -0.00060
Ga5 -0.00363 -0.00128 0.00140
Ga6 -0.00197 -0.00135 0.00170
Ga7 -0.00156 -0.00231 0.00116
Ga8 0.01246 0.00085 -0.00748
Ga9 -0.00194 -0.02179 -0.01238
Ga10 0.00195 -0.00258 0.00120
Ga11 0.00159 0.00156 0.00202
Ga12 0.00120 0.00114 0.00249
Ga13 -0.00259 -0.00031 0.00059
Ga14 -0.00084 -0.00213 -0.00039
Ga15 -0.00064 -0.01230 -0.00760
Ga16 0.00118 0.00383 0.00140

Zn5 moved by 0.00767 0.00767 -0.01036
Co1 -0.00078 0.00581 0.00006
Co2 0.00581 -0.00078 0.00006
Zn1 0.00054 -0.00088 0.00015
Zn2 -0.00088 0.00054 0.00015
Zn3 0.00112 0.00112 0.00058
Zn4 -0.00129 -0.00129 -0.00032
Zn5 -0.03565 -0.03565 0.02538
Zn6 -0.00025 -0.00025 -0.00145
Ga1 0.00034 0.00263 0.00026
Ga2 0.01719 0.00006 -0.00916
Ga3 0.00006 0.01719 -0.00916
Ga4 0.00263 0.00034 0.00026
Ga5 -0.00116 0.01677 -0.00957
Ga6 -0.00217 -0.00179 0.00089
Ga7 -0.00179 -0.00217 0.00089
Ga8 0.01677 -0.00116 -0.00957
Ga9 -0.00456 -0.00281 -0.00079
Ga10 -0.00281 -0.00456 -0.00079
Ga11 0.00128 0.00105 0.00276
Ga12 0.00105 0.00128 0.00276
Ga13 -0.00226 -0.00063 -0.00016
Ga14 -0.00063 -0.00226 -0.00016
Ga15 0.00163 0.00582 0.00346
Ga16 0.00582 0.00163 0.00346

Zn5 moved by -0.00767 -0.00767 0.01036
Co1 0.00023 -0.00526 -0.00006
Co2 -0.00526 0.00023 -0.00006
Zn1 0.00001 0.00035 -0.00017
Zn2 0.00035 0.00001 -0.00017
Zn3 0.00036 0.00036 0.00019
Zn4 -0.00023 -0.00023 -0.00037
Zn5 0.03692 0.03692 -0.02241
Zn6 -0.00018 -0.00018 -0.00215
Ga1 0.00222 0.00236 -0.00073
Ga2 -0.01228 0.00437 0.00674
Ga3 0.00437 -0.01228 0.00674
Ga4 0.00236 0.00222 -0.00073
Ga5 -0.00148 -0.02290 0.01062
Ga6 -0.00206 -0.00290 0.00121
Ga7 -0.00290 -0.00206 0.00121
Ga8 -0.02290 -0.00148 0.01062
Ga9 0.00000 0.00015 -0.00291
Ga10 0.00015 0.00000 -0.00291
Ga11 0.00149 0.00351 0.00097
Ga12 0.00351 0.00149 0.00097
Ga13 -0.00241 -0.00243 -0.00017
Ga14 -0.00243 -0.00241 -0.00017
Ga15 0.00143 -0.00126 -0.00312
Ga16 -0.00126 0.00143 -0.00312

Ga1 moved by -0.00767 0.00766 0.01037
Co1 0.00144 0.00082 -0.00060
Co2 -0.00880 0.04353 0.03104
Zn1 0.00088 0.00004 0.00021
Zn2 0.00423 0.00056 0.00105
Zn3 -0.01333 -0.00152 0.00946
Zn4 -0.00036 -0.00192 -0.00028
Zn5 0.00115 -0.00012 0.00094
Zn6 0.00164 0.00033 -0.00459
Ga1 0.04834 -0.06975 -0.06132
Ga2 -0.01355 0.01067 -0.00547
Ga3 0.00129 0.00239 -0.00033
Ga4 -0.01282 0.01578 -0.00230
Ga5 -0.00111 -0.00346 -0.00043
Ga6 -0.00365 -0.00351 0.00332
Ga7 -0.00106 -0.00031 0.00279
Ga8 0.00037 0.00095 0.00402
Ga9 -0.00437 -0.00203 -0.00244
Ga10 0.00424 -0.00036 -0.00591
Ga11 0.00250 0.00163 0.00214
Ga12 -0.00215 -0.00255 0.02069
Ga13 -0.00322 -0.00149 -0.00032
Ga14 -0.00149 0.00170 -0.00069
Ga15 0.00075 0.00357 0.00308
Ga16 -0.00094 0.00507 0.00594

Ga1 moved by 0.00767 -0.00766 -0.01037
Co1 -0.00199 -0.00027 0.00059
Co2 0.00902 -0.04103 -0.02909
Zn1 -0.00033 -0.00062 -0.00022
Zn2 -0.00462 0.00010 -0.00087
Zn3 0.01559 0.00326 -0.00912
Zn4 -0.00111 0.00045 -0.00046
Zn5 -0.00070 0.00055 0.00265
Zn6 -0.00204 -0.00057 0.00089
Ga1 -0.04628 0.07164 0.05870
Ga2 0.01714 -0.00561 0.00317
Ga3 0.00337 0.00186 -0.00178
Ga4 0.01858 -0.01397 0.00210
Ga5 -0.00149 -0.00150 0.00093
Ga6 -0.00060 -0.00120 -0.00122
Ga7 -0.00364 -0.00383 -0.00061
Ga8 -0.00527 -0.00356 -0.00353
Ga9 -0.00019 -0.00070 -0.00129
Ga10 -0.00698 -0.00426 0.00216
Ga11 0.00026 0.00292 0.00161
Ga12 0.00657 0.00518 -0.01616
Ga13 -0.00146 -0.00164 0.00000
Ga14 -0.00161 -0.00632 0.00028
Ga15 0.00227 0.00114 -0.00306
Ga16 0.00551 -0.00203 -0.00566

Ga1 moved by 0.00766 -0.00767 0.01037
Co1 -0.00024 0.00017 -0.00081
Co2 0.00369 -0.00792 -0.00119
Zn1 0.00049 0.00016 -0.00044
Zn2 0.01887 0.00939 0.01286
Zn3 -0.00040 0.00187 0.00024
Zn4 0.00053 0.00022 -0.00014
Zn5 0.00048 0.00014 0.00222
Zn6 -0.00519 -0.01630 0.00781
Ga1 -0.04212 0.04465 -0.03563
Ga2 0.01611 -0.00617 -0.00283
Ga3 0.00309 0.00087 0.00112
Ga4 0.02019 -0.01230 -0.00250
Ga5 -0.00160 -0.00173 -0.00036
Ga6 -0.00316 -0.00355 0.00264
Ga7 -0.00329 -0.00156 -0.00003
Ga8 -0.00029 -0.00115 0.00211
Ga9 0.00037 -0.00108 -0.00221
Ga10 -0.00466 -0.00396 -0.00410
Ga11 0.00426 -0.00107 0.00553
Ga12 -0.00283 0.00087 0.01025
Ga13 -0.00218 -0.00108 -0.00093
Ga14 -0.00154 -0.00463 0.00055
Ga15 -0.00165 0.00197 0.00659
Ga16 0.00108 0.00219 -0.00075

Ga1 moved by -0.00766 0.00767 -0.01037
Co1 -0.00026 0.00038 0.00079
Co2 -0.00296 0.00694 0.00091
Zn1 0.00007 -0.00071 0.00044
Zn2 -0.02023 -0.00932 -0.01332
Zn3 0.00171 -0.00042 0.00060
Zn4 -0.00197 -0.00165 -0.00056
Zn5 -0.00003 0.00029 0.00136
Zn6 0.00448 0.01516 -0.01106
Ga1 0.04559 -0.03763 0.03562
Ga2 -0.01246 0.01118 0.00086
Ga3 0.00159 0.00342 -0.00319
Ga4 -0.01444 0.01414 0.00182
Ga5 -0.00098 -0.00323 0.00084
Ga6 -0.00110 -0.00115 -0.00054
Ga7 -0.00142 -0.00269 0.00209
Ga8 -0.00464 -0.00146 -0.00163
Ga9 -0.00493 -0.00168 -0.00148
Ga10 0.00190 -0.00067 0.00038
Ga11 -0.00148 0.00564 -0.00181
Ga12 0.00722 0.00191 -0.00633
Ga13 -0.00245 -0.00200 0.00062
Ga14 -0.00157 -0.00001 -0.00088
Ga15 0.00481 0.00267 -0.00661
Ga16 0.00356 0.00091 0.00108

Ga1 moved by 0.00767 0.00767 -0.01036
Co1 -0.00118 -0.00127 0.00035
Co2 0.00069 -0.00377 -0.00429
Zn1 -0.00090 -0.00014 0.00045
Zn2 0.00219 0.00085 0.00451
Zn3 0.01839 0.00097 -0.01117
Zn4 -0.00128 -0.00034 -0.00017
Zn5 -0.00032 0.00045 0.00268
Zn6 0.00247 0.01748 -0.01095
Ga1 -0.03303 -0.02478 0.03778
Ga2 0.00355 -0.00097 0.00154
Ga3 0.00376 0.00305 -0.00273
Ga4 -0.00090 0.00044 0.00316
Ga5 -0.00122 -0.00297 0.00074
Ga6 0.00027 0.00011 -0.00370
Ga7 -0.00429 -0.00226 0.00132
Ga8 -0.00330 -0.00221 0.00015
Ga9 0.00011 -0.00164 -0.00105
Ga10 0.00694 0.01129 0.00098
Ga11 -0.00033 0.00456 -0.00006
Ga12 0.00651 0.00189 -0.01302
Ga13 -0.00188 -0.00098 0.00030
Ga14 -0.00255 -0.00093 -0.00083
Ga15 0.00198 0.00242 -0.00389
Ga16 0.00428 -0.00126 -0.00209

Ga1 moved by -0.00767 -0.00767 0.01036
Co1 0.00069 0.00181 -0.00040
Co2 -0.00007 0.00295 0.00402
Zn1 0.00146 -0.00043 -0.00046
Zn2 -0.00260 -0.00020 -0.00446
Zn3 -0.01589 0.00049 0.01132
Zn4 -0.00017 -0.00111 -0.00056
Zn5 0.00075 -0.00001 0.00094
Zn6 -0.00294 -0.01898 0.00786
Ga1 0.03434 0.03033 -0.03840
Ga2 0.00079 0.00563 -0.00368
Ga3 0.00090 0.00117 0.00062
Ga4 0.00578 0.00224 -0.00360
Ga5 -0.00138 -0.00200 -0.00027
Ga6 -0.00460 -0.00479 0.00575
Ga7 -0.00046 -0.00198 0.00076
Ga8 -0.00166 -0.00041 0.00031
Ga9 -0.00468 -0.00111 -0.00266
Ga10 -0.00938 -0.01529 -0.00452
Ga11 0.00310 -0.00001 0.00381
Ga12 -0.00209 0.00098 0.01747
Ga13 -0.00278 -0.00212 -0.00064
Ga14 -0.00054 -0.00373 0.00049
Ga15 0.00104 0.00221 0.00391
Ga16 0.00038 0.00434 0.00240

Ga2 moved by -0.00767 0.00766 0.01037
Co1 0.00106 -0.00067 -0.00042
Co2 0.00344 0.00008 0.00379
Zn1 -0.00017 -0.00067 -0.00024
Zn2 -0.00055 0.01689 0.01085
Zn3 0.00048 -0.00040 -0.00002
Zn4 -0.00112 0.00140 -0.00484
Zn5 -0.01792 0.00290 0.01145
Zn6 -0.00058 -0.00089 -0.00286
Ga1 -0.01171 0.01058 -0.00302
Ga2 0.02983 -0.03029 -0.03905
Ga3 0.00178 0.00243 -0.00137
Ga4 0.00144 0.00291 0.00148
Ga5 -0.00351 -0.00396 0.00224
Ga6 -0.00163 -0.00260 0.00072
Ga7 0.00038 -0.00009 0.00336
Ga8 -0.00227 -0.00344 -0.00019
Ga9 -0.00149 -0.00487 -0.00535
Ga10 -0.00283 -0.00321 -0.00132
Ga11 0.00133 0.00277 0.00547
Ga12 0.00347 0.00073 0.00206
Ga13 -0.00186 0.00078 -0.00073
Ga14 0.00136 -0.00091 -0.00251
Ga15 -0.00062 0.00467 0.00492
Ga16 0.00168 0.00586 0.01556

Ga2 moved by 0.00767 -0.00766 -0.01037
Co1 -0.00163 0.00116 0.00036
Co2 -0.00313 -0.00070 -0.00406
Zn1 0.00073 0.00011 0.00024
Zn2 0.00001 -0.01739 -0.01146
Zn3 0.00097 0.00184 0.00075
Zn4 -0.00024 -0.00301 0.00415
Zn5 0.01732 -0.00244 -0.00734
Zn6 0.00016 0.00045 -0.00072
Ga1 0.01489 -0.00593 0.00276
Ga2 -0.02508 0.03631 0.03682
Ga3 0.00293 0.00180 -0.00075
Ga4 0.00353 -0.00025 -0.00194
Ga5 0.00090 -0.00102 -0.00176
Ga6 -0.00260 -0.00212 0.00137
Ga7 -0.00512 -0.00414 -0.00129
Ga8 -0.00270 0.00088 0.00063
Ga9 -0.00300 0.00219 0.00165
Ga10 0.00006 -0.00136 -0.00242
Ga11 0.00139 0.00187 -0.00205
Ga12 0.00108 0.00202 0.00166
Ga13 -0.00281 -0.00387 0.00044
Ga14 -0.00451 -0.00387 0.00215
Ga15 0.00375 0.00011 -0.00465
Ga16 0.00311 -0.00264 -0.01453

Ga2 moved by 0.00766 -0.00767 0.01037
Co1 -0.00147 -0.00059 -0.00121
Co2 0.03224 0.00545 0.02499
Zn1 0.00039 -0.00137 0.00055
Zn2 -0.00125 -0.00132 -0.00215
Zn3 0.00143 0.00113 0.00065
Zn4 0.00896 -0.02572 0.01713
Zn5 0.00287 0.00033 -0.00070
Zn6 -0.00020 -0.00065 -0.00150
Ga1 0.01595 -0.00827 -0.00360
Ga2 -0.05573 0.03140 -0.05831
Ga3 0.00336 0.00212 -0.00143
Ga4 0.00224 0.00039 0.00096
Ga5 -0.00335 -0.00435 0.00209
Ga6 -0.00285 -0.00234 0.00071
Ga7 -0.00097 0.00030 0.00359
Ga8 -0.00003 -0.00021 0.00129
Ga9 -0.00170 -0.00005 -0.00244
Ga10 0.00173 -0.00139 -0.00249
Ga11 0.00269 0.00560 0.00769
Ga12 0.00396 -0.00295 0.00745
Ga13 -0.00298 -0.00421 -0.00060
Ga14 -0.00532 -0.00243 -0.00392
Ga15 0.00164 0.00242 -0.00076
Ga16 -0.00161 0.00671 0.01200

Ga2 moved by -0.00766 0.00767 -0.01037
Co1 0.00095 0.00117 0.00114
Co2 -0.02990 -0.00532 -0.02393
Zn1 0.00018 0.00081 -0.00053
Zn2 0.00072 0.00204 0.00224
Zn3 0.00003 0.00034 0.00011
Zn4 -0.01087 0.02611 -0.01913
Zn5 -0.00233 0.00006 0.00430
Zn6 -0.00024 0.00018 -0.00213
Ga1 -0.01274 0.01284 0.00295
Ga2 0.05780 -0.02918 0.05645
Ga3 0.00136 0.00211 -0.00065
Ga4 0.00271 0.00225 -0.00140
Ga5 0.00074 -0.00065 -0.00163
Ga6 -0.00137 -0.00238 0.00141
Ga7 -0.00377 -0.00446 -0.00145
Ga8 -0.00494 -0.00242 -0.00080
Ga9 -0.00271 -0.00254 -0.00129
Ga10 -0.00447 -0.00318 -0.00130
Ga11 0.00012 -0.00105 -0.00432
Ga12 0.00061 0.00561 -0.00361
Ga13 -0.00169 0.00112 0.00031
Ga14 0.00216 -0.00231 0.00359
Ga15 0.00147 0.00225 0.00107
Ga16 0.00619 -0.00340 -0.01140

Ga2 moved by 0.00767 0.00767 -0.01036
Co1 0.00003 0.00047 0.00094
Co2 0.00757 0.00283 0.00113
Zn1 -0.00056 0.00088 -0.00026
Zn2 -0.00151 -0.00068 0.00049
Zn3 0.00047 0.00084 0.00080
Zn4 -0.01031 0.01927 -0.01356
Zn5 0.01512 -0.00437 -0.00748
Zn6 -0.00009 -0.00001 -0.00209
Ga1 0.00259 -0.00093 0.00226
Ga2 -0.03780 -0.04182 0.03478
Ga3 0.00182 0.00225 -0.00042
Ga4 0.00394 0.00191 -0.00215
Ga5 0.00216 0.00028 -0.00351
Ga6 -0.00254 -0.00232 0.00121
Ga7 -0.00283 -0.00322 0.00180
Ga8 -0.00333 -0.00199 0.00089
Ga9 0.01069 0.01582 0.00006
Ga10 0.00124 -0.00225 -0.00219
Ga11 0.00142 -0.00095 -0.00533
Ga12 0.00189 0.00303 0.00007
Ga13 -0.00253 0.00108 0.00042
Ga14 0.00710 0.01167 0.00183
Ga15 0.00255 0.00158 -0.00165
Ga16 0.00292 -0.00335 -0.00805

Ga2 moved by -0.00767 -0.00767 0.01036
Co1 -0.00059 0.00003 -0.00098
Co2 -0.00742 -0.00355 -0.00141
Zn1 0.00113 -0.00144 0.00030
Zn2 0.00096 0.00138 -0.00040
Zn3 0.00100 0.00061 -0.00006
Zn4 0.00837 -0.01992 0.01235
Zn5 -0.01539 0.00507 0.01145
Zn6 -0.00033 -0.00044 -0.00153
Ga1 -0.00007 0.00589 -0.00272
Ga2 0.04409 0.04570 -0.03642
Ga3 0.00290 0.00196 -0.00167
Ga4 0.00107 0.00071 0.00169
Ga5 -0.00474 -0.00525 0.00398
Ga6 -0.00169 -0.00240 0.00089
Ga7 -0.00187 -0.00100 0.00032
Ga8 -0.00165 -0.00061 -0.00045
Ga9 -0.01603 -0.01937 -0.00400
Ga10 -0.00397 -0.00229 -0.00155
Ga11 0.00131 0.00545 0.00873
Ga12 0.00265 -0.00031 0.00367
Ga13 -0.00213 -0.00417 -0.00071
Ga14 -0.00989 -0.01576 -0.00206
Ga15 0.00054 0.00310 0.00199
Ga16 0.00175 0.00659 0.00859

Ga9 moved by -0.00767 0.00766 0.01037
Co1 -0.00062 -0.00267 0.00389
Co2 0.00136 -0.00187 -0.00044
Zn1 0.00072 0.00018 -0.00030
Zn2 -0.01655 0.00037 0.01084
Zn3 -0.00144 0.00104 -0.00407
Zn4 0.00052 -0.00043 -0.00090
Zn5 -0.00255 0.01884 0.01177
Zn6 0.00038 0.00010 -0.00285
Ga1 -0.00090 0.00202 -0.00104
Ga2 0.00553 0.00128 -0.00438
Ga3 0.00354 0.00390 -0.00046
Ga4 0.00093 -0.00171 -0.00265
Ga5 -0.00576 -0.00208 0.01580
Ga6 -0.00154 -0.00333 0.00102
Ga7 -0.00322 -0.00219 0.00485
Ga8 -0.00479 0.00096 0.00513
Ga9 0.03088 -0.02974 -0.04010
Ga10 -0.00199 -0.00178 -0.00225
Ga11 -0.00051 0.00001 0.00412
Ga12 0.00219 0.00090 0.00155
Ga13 -0.01066 0.01151 -0.00286
Ga14 -0.00301 -0.00119 0.00148
Ga15 0.00335 0.00212 -0.00012
Ga16 0.00413 0.00376 0.00197

Ga9 moved by 0.00767 -0.00766 -0.01037
Co1 0.00012 0.00348 -0.00415
Co2 -0.00073 0.00132 0.00039
Zn1 -0.00016 -0.00073 0.00031
Zn2 0.01704 0.00017 -0.01144
Zn3 0.00305 0.00032 0.00487
Zn4 -0.00196 -0.00102 0.00014
Zn5 0.00295 -0.01735 -0.00764
Zn6 -0.00081 -0.00054 -0.00074
Ga1 0.00351 0.00295 0.00059
Ga2 -0.00139 0.00335 0.00232
Ga3 0.00117 0.00035 -0.00166
Ga4 0.00415 0.00436 0.00214
Ga5 0.00302 -0.00301 -0.01461
Ga6 -0.00268 -0.00137 0.00105
Ga7 -0.00157 -0.00201 -0.00305
Ga8 -0.00029 -0.00360 -0.00472
Ga9 -0.03672 0.02642 0.03620
Ga10 -0.00078 -0.00278 -0.00150
Ga11 0.00327 0.00459 -0.00041
Ga12 0.00237 0.00187 0.00218
Ga13 0.00631 -0.01519 0.00275
Ga14 -0.00013 -0.00347 -0.00180
Ga15 -0.00030 0.00254 0.00042
Ga16 0.00056 -0.00067 -0.00163

Ga9 moved by 0.00766 -0.00767 0.01037
Co1 -0.00580 -0.03172 0.02494
Co2 0.00110 0.00093 -0.00104
Zn1 0.00145 -0.00044 0.00046
Zn2 0.00114 0.00143 -0.00208
Zn3 0.02599 -0.00893 0.01794
Zn4 -0.00114 -0.00162 -0.00011
Zn5 0.00025 -0.00268 -0.00076
Zn6 0.00022 -0.00017 -0.00153
Ga1 0.00410 0.00326 -0.00034
Ga2 0.00052 0.00131 -0.00177
Ga3 0.00148 -0.00091 -0.00172
Ga4 0.00238 0.00505 -0.00412
Ga5 -0.00646 0.00138 0.01188
Ga6 0.00240 -0.00355 0.00685
Ga7 -0.00595 -0.00344 0.00668
Ga8 -0.00250 -0.00124 -0.00075
Ga9 -0.03122 0.05708 -0.05885
Ga10 -0.00135 -0.00354 -0.00237
Ga11 -0.00109 0.00100 0.00469
Ga12 0.00199 0.00184 0.00129
Ga13 0.00854 -0.01629 -0.00372
Ga14 -0.00055 -0.00192 0.00109
Ga15 0.00030 -0.00041 0.00122
Ga16 0.00417 0.00359 0.00213

Ga9 moved by -0.00766 0.00767 -0.01037
Co1 0.00455 0.03049 -0.02387
Co2 -0.00057 -0.00152 0.00098
Zn1 -0.00089 -0.00013 -0.00044
Zn2 -0.00185 -0.00090 0.00216
Zn3 -0.02639 0.01084 -0.01845
Zn4 -0.00034 0.00017 -0.00063
Zn5 0.00022 0.00299 0.00436
Zn6 -0.00061 -0.00026 -0.00209
Ga1 -0.00150 0.00172 -0.00009
Ga2 0.00355 0.00326 -0.00031
Ga3 0.00323 0.00513 -0.00043
Ga4 0.00267 -0.00239 0.00365
Ga5 0.00363 -0.00626 -0.01114
Ga6 -0.00655 -0.00117 -0.00465
Ga7 0.00125 -0.00084 -0.00495
Ga8 -0.00247 -0.00137 0.00122
Ga9 0.02914 -0.05768 0.05538
Ga10 -0.00141 -0.00103 -0.00135
Ga11 0.00378 0.00359 -0.00093
Ga12 0.00259 0.00091 0.00245
Ga13 -0.01280 0.01258 0.00320
Ga14 -0.00257 -0.00273 -0.00137
Ga15 0.00281 0.00507 -0.00088
Ga16 0.00052 -0.00049 -0.00181

Ga9 moved by 0.00767 0.00767 -0.01036
Co1 0.00825 0.04052 -0.02874
Co2 -0.00135 0.00029 0.00066
Zn1 -0.00021 -0.00141 0.00006
Zn2 0.01440 -0.00234 -0.00959
Zn3 -0.00358 0.00097 -0.00028
Zn4 -0.00124 -0.00056 -0.00056
Zn5 -0.00180 0.00038 0.00429
Zn6 -0.00111 -0.00040 -0.00074
Ga1 0.00355 0.00201 0.00032
Ga2 0.01789 0.01785 0.00075
Ga3 0.00233 0.00603 -0.00046
Ga4 0.01757 0.00905 0.00379
Ga5 0.00295 -0.00629 -0.01779
Ga6 -0.00526 -0.00035 -0.00256
Ga7 -0.00155 -0.00071 -0.00212
Ga8 -0.00084 -0.00243 -0.00173
Ga9 -0.04950 -0.07039 0.05678
Ga10 -0.00091 -0.00225 -0.00191
Ga11 0.00472 0.00554 -0.00361
Ga12 0.00238 0.00092 0.00216
Ga13 -0.00800 0.00098 0.00352
Ga14 -0.00043 -0.00246 -0.00096
Ga15 0.00002 0.00427 -0.00140
Ga16 0.00171 0.00076 0.00014

Ga9 moved by -0.00767 -0.00767 0.01036
Co1 -0.00913 -0.04300 0.03067
Co2 0.00192 -0.00084 -0.00067
Zn1 0.00074 0.00087 -0.00005
Zn2 -0.01416 0.00261 0.00918
Zn3 0.00520 0.00039 0.00121
Zn4 -0.00022 -0.00088 -0.00020
Zn5 0.00225 -0.00014 -0.00080
Zn6 0.00071 -0.00003 -0.00288
Ga1 -0.00094 0.00294 -0.00077
Ga2 -0.01287 -0.01233 -0.00260
Ga3 0.00238 -0.00184 -0.00171
Ga4 -0.01320 -0.00680 -0.00445
Ga5 -0.00570 0.00145 0.01907
Ga6 0.00110 -0.00436 0.00468
Ga7 -0.00323 -0.00356 0.00391
Ga8 -0.00415 -0.00018 0.00220
Ga9 0.04436 0.07063 -0.06262
Ga10 -0.00188 -0.00228 -0.00181
Ga11 -0.00204 -0.00093 0.00730
Ga12 0.00219 0.00184 0.00158
Ga13 0.00335 -0.00399 -0.00387
Ga14 -0.00270 -0.00223 0.00063
Ga15 0.00308 0.00032 0.00179
Ga16 0.00296 0.00235 0.00021

Ga13 moved by -0.00767 0.00766 0.01037
Co1 -0.04426 0.00905 0.03098
Co2 -0.00030 -0.00187 -0.00062
Zn1 0.00021 -0.00102 0.00033
Zn2 -0.00088 -0.00414 0.00107
Zn3 0.00199 0.00037 0.00043
Zn4 0.00157 0.01318 0.00870
Zn5 0.00053 -0.00063 0.00080
Zn6 -0.00076 -0.00225 -0.00444
Ga1 0.00134 0.00325 -0.00023
Ga2 0.00258 0.00468 -0.00162
Ga3 0.00024 -0.00357 -0.00494
Ga4 -0.00148 0.00130 -0.00076
Ga5 -0.00486 0.00097 0.00586
Ga6 0.00193 0.00195 0.01996
Ga7 -0.00170 -0.00309 0.00135
Ga8 -0.00388 -0.00070 0.00312
Ga9 -0.01077 0.01454 -0.00630
Ga10 -0.00149 -0.00104 -0.00116
Ga11 -0.00066 0.00090 0.00359
Ga12 0.00361 0.00272 0.00400
Ga13 0.07080 -0.04886 -0.06140
Ga14 -0.01640 0.01314 -0.00194
Ga15 -0.00059 -0.00026 0.00368
Ga16 0.00325 0.00138 -0.00045

Ga13 moved by 0.00767 -0.00766 -0.01037
Co1 0.04065 -0.00816 -0.02903
Co2 0.00088 0.00130 0.00061
Zn1 0.00037 0.00047 -0.00034
Zn2 0.00023 0.00454 -0.00089
Zn3 -0.00052 0.00109 0.00032
Zn4 -0.00331 -0.01543 -0.00985
Zn5 -0.00010 0.00103 0.00279
Zn6 0.00014 0.00180 0.00073
Ga1 0.00130 0.00175 -0.00024
Ga2 0.00163 0.00003 -0.00046
Ga3 0.00454 0.00779 0.00280
Ga4 0.00641 0.00130 0.00021
Ga5 0.00231 -0.00585 -0.00541
Ga6 -0.00603 -0.00652 -0.01707
Ga7 -0.00301 -0.00115 0.00078
Ga8 -0.00114 -0.00184 -0.00297
Ga9 0.00584 -0.01667 0.00237
Ga10 -0.00130 -0.00348 -0.00257
Ga11 0.00333 0.00365 0.00021
Ga12 0.00096 0.00007 -0.00026
Ga13 -0.07239 0.04633 0.05893
Ga14 0.01411 -0.01861 0.00187
Ga15 0.00369 0.00485 -0.00333
Ga16 0.00141 0.00171 0.00078

Ga13 moved by 0.00766 -0.00767 0.01037
Co1 0.00722 -0.00292 -0.00122
Co2 0.00059 -0.00051 -0.00087
Zn1 -0.00023 -0.00047 -0.00039
Zn2 -0.00909 -0.01892 0.01276
Zn3 -0.00016 -0.00050 0.00067
Zn4 -0.00203 0.00021 -0.00061
Zn5 0.00021 0.00003 0.00227
Zn6 0.01575 0.00470 0.00763
Ga1 0.00088 0.00215 -0.00117
Ga2 0.00180 0.00001 -0.00149
Ga3 0.00400 0.00534 -0.00326
Ga4 0.00487 0.00139 0.00047
Ga5 -0.00201 -0.00108 -0.00052
Ga6 -0.00154 0.00256 0.00938
Ga7 0.00099 -0.00486 0.00463
Ga8 -0.00223 0.00174 0.00670
Ga9 0.00620 -0.01549 -0.00373
Ga10 -0.00018 -0.00290 0.00031
Ga11 0.00086 0.00292 0.00094
Ga12 0.00356 0.00245 0.00351
Ga13 -0.04466 0.04255 -0.03547
Ga14 0.01246 -0.02056 -0.00240
Ga15 0.00117 0.00040 0.00223
Ga16 0.00157 0.00176 -0.00037

Ga13 moved by -0.00766 0.00767 -0.01037
Co1 -0.00737 0.00333 0.00094
Co2 -0.00002 -0.00011 0.00085
Zn1 0.00077 -0.00009 0.00039
Zn2 0.00902 0.02027 -0.01322
Zn3 0.00159 0.00194 0.00013
Zn4 0.00058 -0.00152 -0.00004
Zn5 0.00021 0.00038 0.00131
Zn6 -0.01548 -0.00485 -0.01089
Ga1 0.00172 0.00279 0.00070
Ga2 0.00245 0.00471 -0.00057
Ga3 0.00077 -0.00110 0.00118
Ga4 0.00007 0.00124 -0.00096
Ga5 -0.00060 -0.00387 0.00099
Ga6 -0.00272 -0.00711 -0.00708
Ga7 -0.00571 0.00061 -0.00254
Ga8 -0.00271 -0.00441 -0.00656
Ga9 -0.01107 0.01330 0.00013
Ga10 -0.00265 -0.00163 -0.00402
Ga11 0.00192 0.00163 0.00276
Ga12 0.00099 0.00033 0.00022
Ga13 0.03795 -0.04650 0.03561
Ga14 -0.01476 0.01510 0.00187
Ga15 0.00193 0.00422 -0.00191
Ga16 0.00309 0.00132 0.00071

Ga13 moved by 0.00767 0.00767 -0.01036
Co1 0.03047 -0.00458 -0.02422
Co2 -0.00090 0.00073 0.00095
Zn1 0.00108 -0.00067 -0.00032
Zn2 0.00992 0.02748 -0.01900
Zn3 0.00083 0.00161 -0.00021
Zn4 -0.00178 0.00118 0.00193
Zn5 0.00009 0.00069 0.00134
Zn6 0.00263 -0.00039 0.00083
Ga1 0.00231 0.00239 0.00016
Ga2 0.00161 0.00498 -0.00070
Ga3 0.01564 0.01235 0.00214
Ga4 0.00549 0.00031 0.00028
Ga5 0.00013 -0.00511 -0.00228
Ga6 -0.00597 -0.00721 -0.01044
Ga7 -0.00419 -0.00007 -0.00078
Ga8 -0.00143 -0.00463 -0.00594
Ga9 -0.00590 -0.00119 0.00166
Ga10 -0.00159 -0.00135 -0.00287
Ga11 0.00368 0.00086 0.00061
Ga12 0.00220 0.00148 0.00289
Ga13 -0.05844 -0.03294 0.05776
Ga14 -0.00086 -0.00375 0.00053
Ga15 0.00315 0.00607 -0.00514
Ga16 0.00183 0.00174 0.00083

Ga13 moved by -0.00767 -0.00767 0.01036
Co1 -0.03284 0.00582 0.02531
Co2 0.00141 -0.00127 -0.00101
Zn1 -0.00053 0.00014 0.00034
Zn2 -0.01000 -0.02508 0.01773
Zn3 0.00061 -0.00017 0.00098
Zn4 0.00030 -0.00248 -0.00260
Zn5 0.00034 -0.00030 0.00223
Zn6 -0.00317 -0.00009 -0.00443
Ga1 0.00028 0.00259 -0.00062
Ga2 0.00264 -0.00027 -0.00137
Ga3 -0.01152 -0.00851 -0.00442
Ga4 -0.00053 0.00229 -0.00080
Ga5 -0.00271 0.00021 0.00279
Ga6 0.00182 0.00271 0.01281
Ga7 -0.00053 -0.00419 0.00288
Ga8 -0.00360 0.00201 0.00604
Ga9 0.00138 -0.00166 -0.00540
Ga10 -0.00116 -0.00320 -0.00083
Ga11 -0.00091 0.00368 0.00314
Ga12 0.00236 0.00128 0.00084
Ga13 0.05593 0.02735 -0.05788
Ga14 -0.00237 -0.00073 -0.00084
Ga15 -0.00006 -0.00148 0.00559
Ga16 0.00284 0.00134 -0.00048
```

### The modes' shifts

Each relaxed mode's eigenvector was applied to the two cells' dynamical matrices, which gives its frequency in each to first order and keeps the modes paired. The bulk modulus from the two cells is 1.9924/0.02400 = 83.0 GPa. For the highest mode the slope is (283.14 − 271.74)/1.9924 = 5.72 cm⁻¹ per GPa, and its Grüneisen parameter, the modulus times the slope over the frequency, is 83.0 × 5.72/277.4 = 1.71. An error bar is half the difference between the slopes from squeezing and from stretching, so it holds both the noise and the curvature.

| cm⁻¹ | Symmetry | Squeezed | Stretched | Slope (cm⁻¹ per GPa) | Grüneisen parameter | Kinetic energy and motion |
| --- | --- | --- | --- | --- | --- | --- |
| 24.31 | Ag | 26.79 | 21.97 | 2.42 ± 0.01 | 8.25 | Zn 50%, Ga 50% |
| 31.66 | Bg | 35.27 | 28.14 | 3.58 ± 0.07 | 9.38 | Ga 67%, Zn 18% |
| 55.65 | Ag | 56.58 | 54.70 | 0.94 ± 0.04 | 1.40 | Ga 51%, Zn 49% |
| 57.07 | Bg | 58.32 | 55.85 | 1.24 ± 0.03 | 1.81 | Ga 57%, Zn 32% |
| 58.29 | Ag | 59.66 | 56.87 | 1.40 ± 0.08 | 1.99 | Ga 58%, Zn 31% |
| 70.35 | Bu | 71.41 | 69.30 | 1.06 ± 0.04 | 1.25 | Zn 60%, Ga 36% |
| 78.10 | Bg | 78.76 | 77.43 | 0.67 ± 0.03 | 0.71 | Ga 65%, Zn 35% |
| 78.33 | Ag | 79.13 | 77.52 | 0.81 ± 0.03 | 0.86 | Ga 63%, Zn 37% |
| 78.68 | Bg | 79.39 | 77.97 | 0.72 ± 0.03 | 0.76 | Ga 65%, Zn 34% |
| 84.72 | Ag | 86.40 | 83.04 | 1.69 ± 0.06 | 1.66 | Ga 91% |
| 85.27 | Bg | 86.96 | 83.58 | 1.70 ± 0.06 | 1.65 | Ga 89% |
| 85.61 | Au | 87.28 | 83.92 | 1.69 ± 0.07 | 1.64 | Ga 100% |
| 88.15 | Au | 90.11 | 86.24 | 1.94 ± 0.04 | 1.83 | Ga 51%, Zn 49% |
| 88.41 | Bg | 90.52 | 86.32 | 2.10 ± 0.06 | 1.98 | Ga 97% |
| 88.85 | Bu | 89.77 | 87.91 | 0.94 ± 0.04 | 0.88 | Zn 52%, Ga 48% |
| 89.10 | Bu | 90.81 | 87.43 | 1.70 ± 0.04 | 1.58 | Ga 50%, Zn 50% |
| 92.95 | Ag | 95.01 | 90.90 | 2.07 ± 0.07 | 1.85 | Zn 74%, Ga 26% |
| 93.16 | Au | 94.91 | 91.45 | 1.73 ± 0.04 | 1.54 | Ga 49%, Zn 44% |
| 93.68 | Bu | 95.38 | 92.01 | 1.69 ± 0.04 | 1.50 | Ga 49%, Zn 44% |
| 98.47 | Bg | 101.31 | 95.57 | 2.88 ± 0.13 | 2.43 | Ga 92% |
| 104.54 | Au | 107.05 | 102.04 | 2.52 ± 0.08 | 2.00 | Ga 100% |
| 109.77 | Bu | 112.82 | 106.80 | 3.02 ± 0.06 | 2.28 | Ga 84% |
| 110.28 | Au | 113.28 | 107.36 | 2.97 ± 0.06 | 2.24 | Ga 86% |
| 113.84 | Bu | 117.18 | 110.57 | 3.32 ± 0.08 | 2.42 | Ga 73%, Zn 26% |
| 117.24 | Bg | 120.14 | 114.40 | 2.88 ± 0.07 | 2.04 | Ga 97% |
| 117.86 | Ag | 120.71 | 115.03 | 2.85 ± 0.08 | 2.01 | Ga 97% |
| 127.86 | Au | 129.97 | 125.76 | 2.11 ± 0.07 | 1.37 | Ga 100% |
| 132.29 | Au | 134.74 | 129.84 | 2.46 ± 0.09 | 1.54 | Ga 100% |
| 138.72 | Bu | 141.33 | 136.13 | 2.61 ± 0.08 | 1.56 | Ga 99% |
| 139.67 | Bu | 141.89 | 137.45 | 2.23 ± 0.07 | 1.33 | Ga 68%, Zn 30% |
| 139.84 | Bg | 141.58 | 138.11 | 1.74 ± 0.06 | 1.03 | Ga 86% |
| 139.94 | Ag | 141.82 | 138.04 | 1.90 ± 0.08 | 1.12 | Ga 78%, Co 15% |
| 140.45 | Bg | 142.27 | 138.62 | 1.83 ± 0.06 | 1.08 | Ga 78% |
| 140.60 | Au | 142.80 | 138.41 | 2.20 ± 0.07 | 1.30 | Ga 66%, Zn 33% |
| 148.31 | Au | 151.17 | 145.48 | 2.85 ± 0.08 | 1.60 | Ga 100% |
| 151.01 | Au | 154.68 | 147.42 | 3.64 ± 0.08 | 2.00 | Ga 86% |
| 151.19 | Bg | 155.05 | 147.35 | 3.87 ± 0.12 | 2.12 | Ga 100% |
| 151.56 | Bu | 155.11 | 148.05 | 3.55 ± 0.10 | 1.94 | Ga 83%, Zn 15% |
| 152.12 | Ag | 155.65 | 148.60 | 3.54 ± 0.12 | 1.93 | Zn 54%, Ga 46% |
| 163.56 | Ag | 167.86 | 159.32 | 4.29 ± 0.12 | 2.17 | Ga 55%, Zn 45% |
| 167.06 | Ag | 170.86 | 163.32 | 3.79 ± 0.09 | 1.88 | Ga 75%, Zn 25% |
| 167.43 | Bg | 170.85 | 164.11 | 3.38 ± 0.06 | 1.68 | Ga 75%, Zn 25% |
| 167.83 | Bu | 171.05 | 164.61 | 3.23 ± 0.11 | 1.60 | Zn 76%, Ga 20% |
| 168.77 | Ag | 173.29 | 164.30 | 4.51 ± 0.13 | 2.22 | Ga 89% |
| 171.83 | Au | 175.95 | 167.74 | 4.12 ± 0.12 | 1.99 | Ga 53%, Zn 41% |
| 172.04 | Bu | 176.21 | 167.93 | 4.16 ± 0.11 | 2.00 | Ga 53%, Zn 41% |
| 172.67 | Ag | 176.79 | 168.46 | 4.18 ± 0.18 | 2.01 | Ga 82%, Zn 18% |
| 176.16 | Bu | 180.46 | 171.93 | 4.28 ± 0.11 | 2.02 | Ga 89% |
| 178.58 | Bu | 181.90 | 175.30 | 3.31 ± 0.09 | 1.54 | Ga 67%, Co 20% |
| 181.77 | Bg | 185.68 | 178.01 | 3.85 ± 0.06 | 1.76 | Ga 63%, Zn 33% |
| 183.48 | Ag | 187.57 | 179.43 | 4.08 ± 0.12 | 1.85 | Ga 68%, Zn 28% |
| 187.00 | Ag | 190.78 | 183.24 | 3.78 ± 0.11 | 1.68 | Zn 54%, Ga 46% |
| 187.43 | Bg | 191.18 | 183.71 | 3.75 ± 0.12 | 1.66 | Zn 54%, Ga 46% |
| 188.90 | Ag | 193.83 | 184.02 | 4.92 ± 0.14 | 2.16 | Ga 95% |
| 189.85 | Au | 193.86 | 185.91 | 3.99 ± 0.10 | 1.75 | Ga 64%, Zn 31% |
| 191.34 | Bu | 195.39 | 187.35 | 4.04 ± 0.11 | 1.75 | Ga 65%, Zn 30% |
| 202.51 | Bg | 207.36 | 197.72 | 4.84 ± 0.13 | 1.98 | Zn 75%, Ga 24% |
| 203.56 | Au | 206.48 | 200.66 | 2.92 ± 0.10 | 1.19 | Ga 100% |
| 206.98 | Bu | 211.35 | 202.68 | 4.35 ± 0.11 | 1.74 | Ga 65%, Zn 35% |
| 213.42 | Au | 218.61 | 208.30 | 5.18 ± 0.14 | 2.01 | Zn 53%, Ga 46% |
| 214.08 | Bu | 219.21 | 209.04 | 5.11 ± 0.12 | 1.98 | Zn 53%, Ga 46% |
| 214.88 | Bg | 219.77 | 210.05 | 4.88 ± 0.14 | 1.88 | Zn 57%, Ga 43% |
| 222.89 | Ag | 227.45 | 218.33 | 4.57 ± 0.16 | 1.70 | Ga 100% |
| 271.86 | Bg | 277.02 | 266.68 | 5.19 ± 0.18 | 1.59 | Co 74%, Ga 26% |
| 275.56 | Au | 281.31 | 269.85 | 5.75 ± 0.17 | 1.73 | Co 69%, Ga 30% |
| 276.12 | Bu | 281.72 | 270.57 | 5.60 ± 0.16 | 1.68 | Co 66%, Ga 33% |
| 276.29 | Bu | 282.03 | 270.61 | 5.73 ± 0.16 | 1.72 | Co 68%, Ga 32% |
| 277.34 | Ag | 283.08 | 271.62 | 5.75 ± 0.18 | 1.72 | Co 70%, Ga 30% |
| 277.41 | Bg | 283.14 | 271.74 | 5.72 ± 0.16 | 1.71 | Co 70%, Ga 30% |

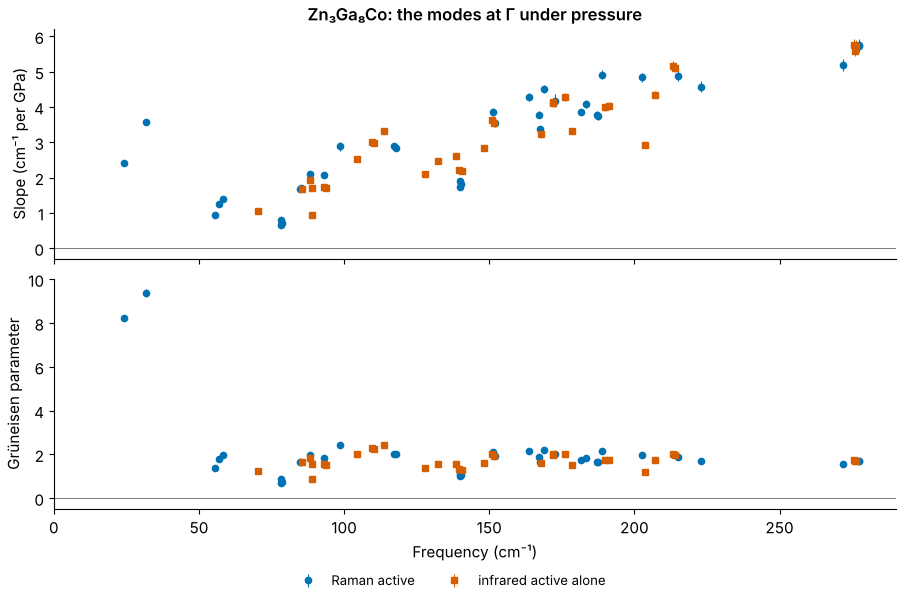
The slope with pressure (top) and the Grüneisen parameter (bottom) of each mode at Γ of polymorph S515 of Zn3Ga8Co. An error bar is half the difference between the slopes from squeezing and from stretching.

The error bars are numerical, and rounded up. They leave out the functional's own error, which is usually the larger, and all effects of temperature.


```
Our DFT code, r²SCAN+rVV10, the stress and forces of a strained cell: 24 atoms (C2/m at rest), 6×6×7 k-points, 500 eV, 118 s (median of 10 runs) on 16 CPU threads (Intel(R) Xeon(R) Processor @ 2.30GHz)
Our DFT code, r²SCAN+rVV10, the stress and forces of a strained cell: 24 atoms (C2/m at rest), 6×6×7 k-points, 500 eV, 70 s (median of 2 runs) on 16 CPU threads (Intel(R) Xeon(R) Processor)
Our DFT code, r²SCAN+rVV10, the forces in the squeezed cell: 24 atoms (C2/m at rest), 5×5×6 k-points, 500 eV, 145 s (median of 37 runs) on 16 CPU threads (Intel(R) Xeon(R) Processor @ 2.30GHz)
Our DFT code, r²SCAN+rVV10, the forces in the squeezed cell: 24 atoms (C2/m at rest), 5×5×6 k-points, 500 eV, 118 s (median of 2 runs) on 16 CPU threads (Intel(R) Xeon(R) Processor)
Our DFT code, r²SCAN+rVV10, the forces in the stretched cell: 24 atoms (C2/m at rest), 5×5×6 k-points, 500 eV, 112 s (median of 37 runs) on 16 CPU threads (Intel(R) Xeon(R) Processor @ 2.30GHz)
Our DFT code, r²SCAN+rVV10, the forces in the stretched cell: 24 atoms (C2/m at rest), 5×5×6 k-points, 500 eV, 121 s (median of 2 runs) on 16 CPU threads (Intel(R) Xeon(R) Processor)
```

## Thermal expansion and heat capacity of polymorph S515

The phonons here are calculated in the learned interatomic potential that was used for the structure search.

A harmonic crystal doesn't expand. A real one does because its frequencies change with strain, so that straining it can lower the phonons' free energy at the cost of some elastic energy. Two routes are taken. The first expands to first order about the static structure, which gives every direction. The second finds the least of the free energy over several volumes, which also gives the bulk modulus against temperature, but it keeps the static shape of the cell at each volume. Neither includes the change of frequency that the phonons' own amplitudes bring.

### Polymorph S515

The structure (I4/mcm, 24 atoms) was taken from DFT and relaxed again in the learned potential, since phonons need a structure at rest in the forces that are used. Its volume went from 16.543 to 17.021 Å³ per atom, a change of 2.9%, and the furthest that an atom moved within the cell was 0.122 Å. The conventional cell is then a = 8.563, b = 8.563 and c = 11.142 Å, with α = 90.0°, β = 90.0° and γ = 90.0°.

The force constants come from moving each of the 24 atoms of the primitive cell by ±0.02 Å along three axes, in a supercell of 360 atoms whose shortest repeat is 19.1 Å. On a mesh of 8×8×10 wave vectors, which avoids Γ, the frequencies reach 8.40 THz and average 4.08 THz. The lowest is 0.15 THz, so none is imaginary.

The mesh's modes are spread as follows, per atom of the crystal. Each mode is divided among the elements by their shares of its kinetic energy.

| Frequency (THz) | All | Co | Zn | Ga |
| --- | --- | --- | --- | --- |
| 0.00 to 0.28 | 0.0007 | 0.0000 | 0.0002 | 0.0004 |
| 0.28 to 0.56 | 0.0039 | 0.0002 | 0.0011 | 0.0026 |
| 0.56 to 0.84 | 0.0184 | 0.0007 | 0.0068 | 0.0109 |
| 0.84 to 1.12 | 0.0570 | 0.0008 | 0.0266 | 0.0296 |
| 1.12 to 1.40 | 0.0630 | 0.0016 | 0.0274 | 0.0340 |
| 1.40 to 1.68 | 0.0947 | 0.0038 | 0.0351 | 0.0558 |
| 1.68 to 1.96 | 0.0932 | 0.0045 | 0.0284 | 0.0603 |
| 1.96 to 2.24 | 0.1681 | 0.0029 | 0.0466 | 0.1186 |
| 2.24 to 2.52 | 0.2309 | 0.0024 | 0.0852 | 0.1432 |
| 2.52 to 2.80 | 0.1889 | 0.0013 | 0.0579 | 0.1297 |
| 2.80 to 3.08 | 0.0966 | 0.0017 | 0.0218 | 0.0732 |
| 3.08 to 3.36 | 0.1546 | 0.0027 | 0.0401 | 0.1117 |
| 3.36 to 3.64 | 0.1724 | 0.0033 | 0.0347 | 0.1343 |
| 3.64 to 3.92 | 0.1366 | 0.0075 | 0.0204 | 0.1087 |
| 3.92 to 4.20 | 0.1737 | 0.0126 | 0.0195 | 0.1416 |
| 4.20 to 4.48 | 0.1802 | 0.0058 | 0.0330 | 0.1415 |
| 4.48 to 4.76 | 0.1376 | 0.0020 | 0.0321 | 0.1035 |
| 4.76 to 5.04 | 0.1771 | 0.0043 | 0.0560 | 0.1167 |
| 5.04 to 5.32 | 0.1668 | 0.0062 | 0.0498 | 0.1108 |
| 5.32 to 5.60 | 0.1081 | 0.0056 | 0.0185 | 0.0839 |
| 5.60 to 5.88 | 0.1056 | 0.0013 | 0.0219 | 0.0825 |
| 5.88 to 6.16 | 0.0650 | 0.0004 | 0.0340 | 0.0306 |
| 6.16 to 6.44 | 0.1384 | 0.0007 | 0.0517 | 0.0860 |
| 6.44 to 6.72 | 0.0186 | 0.0001 | 0.0009 | 0.0176 |
| 7.56 to 7.84 | 0.0161 | 0.0121 | 0.0000 | 0.0040 |
| 7.84 to 8.12 | 0.1010 | 0.0721 | 0.0002 | 0.0288 |
| 8.12 to 8.40 | 0.1328 | 0.0934 | 0.0002 | 0.0392 |

#### Heat capacity and entropy

With x = hν/kT, a mode adds k·x²eˣ/(eˣ − 1)² to the heat capacity, k[x/(eˣ − 1) − ln(1 − e⁻ˣ)] to the entropy, and hν/2 + kT ln(1 − e⁻ˣ) to the free energy. These are averaged over the mesh, and given per atom. The mean square frequency is 20.10 THz², which corresponds to a Debye temperature of (h/k)·√(5⟨ν²⟩/3) = 278 K.

| T (K) | Free energy (meV) | Energy (meV) | Entropy (k) | Cv (k) | Cv (J/(g K)) |
| --- | --- | --- | --- | --- | --- |
| 0 | 25.31 | 25.31 | 0.0000 | 0.0000 | 0.0000 |
| 30 | 25.15 | 25.73 | 0.2263 | 0.5264 | 0.0646 |
| 40 | 24.87 | 26.33 | 0.4235 | 0.8602 | 0.1056 |
| 50 | 24.41 | 27.21 | 0.6499 | 1.1754 | 0.1443 |
| 75 | 22.36 | 30.45 | 1.2510 | 1.7870 | 0.2193 |
| 100 | 19.04 | 34.75 | 1.8221 | 2.1711 | 0.2665 |
| 125 | 14.56 | 39.70 | 2.3343 | 2.4100 | 0.2958 |
| 150 | 9.03 | 45.07 | 2.7882 | 2.5634 | 0.3146 |
| 200 | −4.69 | 56.53 | 3.5525 | 2.7371 | 0.3360 |
| 250 | −21.38 | 68.54 | 4.1738 | 2.8260 | 0.3469 |
| 300 | −40.52 | 80.83 | 4.6939 | 2.8769 | 0.3531 |
| 350 | −61.72 | 93.30 | 5.1400 | 2.9085 | 0.3570 |
| 400 | −84.73 | 105.88 | 5.5298 | 2.9294 | 0.3596 |
| 450 | −109.31 | 118.54 | 5.8757 | 2.9440 | 0.3614 |
| 500 | −135.31 | 131.24 | 6.1865 | 2.9544 | 0.3626 |
| 600 | −191.02 | 156.77 | 6.7265 | 2.9682 | 0.3643 |
| 700 | −251.00 | 182.39 | 7.1847 | 2.9766 | 0.3654 |
| 800 | −314.67 | 208.06 | 7.5825 | 2.9820 | 0.3660 |
| 900 | −381.55 | 233.77 | 7.9340 | 2.9858 | 0.3665 |
| 1000 | −451.30 | 259.52 | 8.2487 | 2.9885 | 0.3668 |

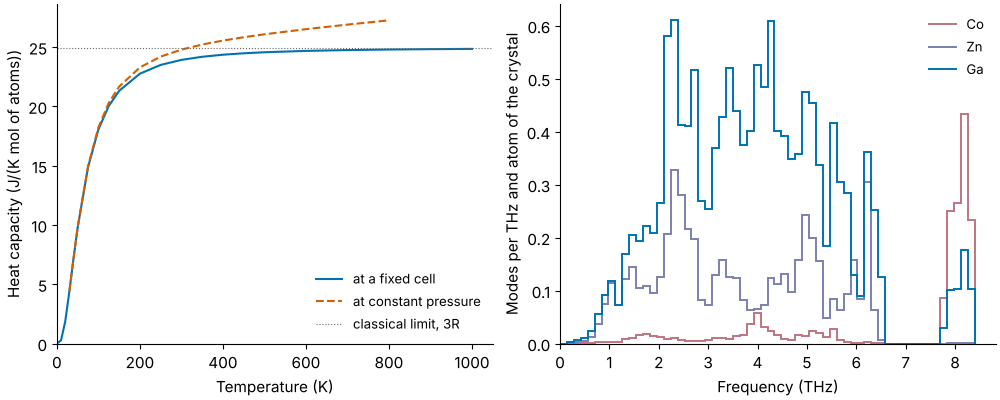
The lattice's heat capacity in S515 (left), and the density of the phonons from which it comes, divided among the elements by their shares of each mode's kinetic energy (right). The curve at constant pressure ends before the strain from warming passes 1.7% in the mean or 3% in one direction.

#### Stiffness

The cell was strained by ±0.6% in each of the six Voigt directions, with shears as engineering strains, and its atoms were relaxed each time. x, y and z are the Cartesian axes in which the conventional cell's unit vectors are a = (1.000, 0.000, 0.000), b = (0.000, 1.000, 0.000), c = (0.000, 0.000, 1.000). Stresses are in GPa, and positive in tension.

| Strain | xx | yy | zz | yz | xz | xy | Energy (meV/atom) | Largest shift (Å) |
| --- | --- | --- | --- | --- | --- | --- | --- | --- |
| +xx | 0.717 | 0.287 | 0.342 | 0.000 | 0.000 | 0.000 | 0.230 | 0.006 |
| −xx | −0.744 | −0.301 | −0.362 | 0.000 | 0.000 | −0.002 | 0.236 | 0.006 |
| +yy | 0.287 | 0.717 | 0.342 | 0.000 | 0.000 | 0.000 | 0.230 | 0.006 |
| −yy | −0.301 | −0.745 | −0.361 | 0.000 | 0.000 | 0.000 | 0.236 | 0.006 |
| +zz | 0.346 | 0.346 | 0.459 | 0.000 | 0.000 | 0.000 | 0.142 | 0.016 |
| −zz | −0.361 | −0.361 | −0.472 | 0.000 | 0.000 | 0.000 | 0.152 | 0.017 |
| +yz | −0.002 | 0.000 | −0.013 | 0.223 | 0.000 | 0.000 | 0.070 | 0.009 |
| −yz | −0.002 | 0.000 | −0.013 | −0.223 | 0.000 | 0.000 | 0.070 | 0.009 |
| +xz | 0.000 | −0.002 | −0.014 | 0.000 | 0.223 | 0.000 | 0.070 | 0.009 |
| −xz | 0.000 | −0.002 | −0.013 | 0.000 | −0.223 | 0.000 | 0.070 | 0.009 |
| +xy | 0.002 | 0.002 | −0.002 | 0.000 | 0.000 | 0.080 | 0.023 | 0.038 |
| −xy | 0.002 | 0.002 | −0.002 | 0.000 | 0.000 | −0.080 | 0.023 | 0.038 |

Each column of the stiffness is the difference between two such stresses over 0.012. So C₁₁ = (0.717 − (−0.744))/0.012 = 121.8 GPa. Making the matrix symmetric and giving it the relaxed structure's symmetry changes no entry by more than 0.2 GPa.

| C (GPa) | xx | yy | zz | yz | xz | xy |
| --- | --- | --- | --- | --- | --- | --- |
| xx | 121.8 | 49.0 | 58.8 | 0.0 | 0.0 | 0.0 |
| yy | 49.0 | 121.8 | 58.8 | 0.0 | 0.0 | 0.0 |
| zz | 58.8 | 58.8 | 77.7 | 0.0 | 0.0 | 0.0 |
| yz | 0.0 | 0.0 | 0.0 | 37.1 | 0.0 | 0.0 |
| xz | 0.0 | 0.0 | 0.0 | 0.0 | 37.1 | 0.0 |
| xy | 0.0 | 0.0 | 0.0 | 0.0 | 0.0 | 13.4 |

Its least eigenvalue is 13.4 GPa, so it resists every strain. Its inverse is the compliance S, and one over the sum of S's upper left nine entries is the static bulk modulus under even pressure, 69.8 GPa.

#### Grüneisen parameters

The force constants were calculated again in each of the twelve strained cells. A mode with eigenvector e and angular frequency ω then has γᵢ = −⟨e|∂D/∂εᵢ|e⟩/(2ω²) = −∂ln ω/∂εᵢ, where D is the dynamical matrix, and its volume parameter is the mean of γ along x, y and z. The optical modes at Γ are these. Each tensor is given the relaxed structure's symmetry, since a supercell can have less. Modes within 0.005 THz share their mean.

| Mode | THz | Mostly | γ xx | γ yy | γ zz | γ volume |
| --- | --- | --- | --- | --- | --- | --- |
| 4 | 0.98 | Zn 60% | −4.12 | −4.12 | 17.89 | 3.22 |
| 5 | 1.41 | Zn 53% | 3.10 | 3.10 | −3.37 | 0.94 |
| 6 | 1.44 | Ga 67% | −0.27 | −0.27 | 8.26 | 2.58 |
| 7 | 1.53 | Ga 57% | 1.90 | 1.90 | 0.01 | 1.27 |
| 8 | 1.53 | Ga 57% | 1.90 | 1.90 | 0.01 | 1.27 |
| 9 | 1.65 | Zn 65% | 0.83 | 0.83 | 1.93 | 1.19 |
| 10 | 2.05 | Ga 100% | 2.89 | 2.89 | −0.72 | 1.69 |
| 11 | 2.09 | Ga 95% | 2.40 | 2.40 | −0.61 | 1.40 |
| 12 | 2.09 | Ga 96% | 2.40 | 2.40 | −0.61 | 1.40 |
| 13 | 2.18 | Ga 66% | 1.44 | 1.44 | 0.08 | 0.99 |
| 14 | 2.28 | Ga 97% | 2.62 | 2.62 | 1.13 | 2.12 |
| 15 | 2.32 | Zn 82% | 2.92 | 2.92 | −1.55 | 1.43 |
| 16 | 2.33 | Zn 56% | 2.92 | 2.92 | −1.55 | 1.43 |
| 17 | 2.36 | Ga 57% | 1.63 | 1.63 | 0.84 | 1.36 |
| 18 | 2.36 | Ga 57% | 1.63 | 1.63 | 0.84 | 1.36 |
| 19 | 2.40 | Zn 60% | 3.01 | 3.01 | −2.99 | 1.01 |
| 20 | 2.40 | Zn 60% | 3.01 | 3.01 | −2.99 | 1.01 |
| 21 | 2.71 | Ga 100% | 2.73 | 2.73 | 1.06 | 2.17 |
| 22 | 2.75 | Ga 92% | 2.40 | 2.40 | 1.38 | 2.06 |
| 23 | 2.80 | Zn 50% | 1.22 | 1.22 | 3.02 | 1.82 |
| 24 | 2.80 | Zn 50% | 1.22 | 1.22 | 3.02 | 1.82 |
| 25 | 3.05 | Ga 66% | 3.42 | 3.42 | 0.54 | 2.46 |
| 26 | 3.12 | Ga 83% | 2.18 | 2.18 | 2.04 | 2.13 |
| 27 | 3.12 | Ga 83% | 2.18 | 2.18 | 2.04 | 2.13 |
| 28 | 3.32 | Ga 93% | 2.39 | 2.39 | 1.64 | 2.14 |
| 29 | 3.32 | Ga 93% | 2.39 | 2.39 | 1.64 | 2.14 |
| 30 | 3.48 | Ga 100% | 2.02 | 2.02 | 0.15 | 1.40 |
| 31 | 3.71 | Ga 100% | 2.03 | 2.03 | 1.07 | 1.71 |
| 32 | 3.77 | Ga 70% | 2.42 | 2.42 | −0.08 | 1.59 |
| 33 | 3.77 | Ga 71% | 2.42 | 2.42 | −0.08 | 1.59 |
| 34 | 3.86 | Ga 99% | 1.71 | 1.71 | 1.09 | 1.50 |
| 35 | 3.91 | Ga 87% | 1.85 | 1.85 | −0.02 | 1.23 |
| 36 | 4.01 | Ga 79% | 1.09 | 1.09 | 1.09 | 1.09 |
| 37 | 4.01 | Ga 79% | 1.09 | 1.09 | 1.09 | 1.09 |
| 38 | 4.09 | Ga 53% | 2.77 | 2.77 | 0.68 | 2.07 |
| 39 | 4.22 | Ga 100% | 2.11 | 2.11 | 1.05 | 1.76 |
| 40 | 4.31 | Ga 79% | 2.00 | 2.00 | 1.39 | 1.79 |
| 41 | 4.31 | Ga 79% | 2.00 | 2.00 | 1.39 | 1.79 |
| 42 | 4.48 | Ga 54% | 2.60 | 2.60 | 0.88 | 2.03 |
| 43 | 4.54 | Zn 70% | 2.72 | 2.72 | 0.43 | 1.95 |
| 44 | 4.62 | Ga 100% | 0.92 | 0.92 | 3.08 | 1.64 |
| 45 | 4.68 | Ga 56% | 2.69 | 2.69 | 0.15 | 1.84 |
| 46 | 4.68 | Ga 56% | 2.69 | 2.69 | 0.15 | 1.84 |
| 47 | 4.85 | Ga 60% | 2.06 | 2.06 | 1.65 | 1.92 |
| 48 | 4.86 | Ga 60% | 2.06 | 2.06 | 1.65 | 1.92 |
| 49 | 4.93 | Ga 93% | 2.10 | 2.10 | 1.51 | 1.90 |
| 50 | 4.97 | Ga 99% | 1.78 | 1.78 | 2.07 | 1.88 |
| 51 | 5.04 | Ga 51% | 2.66 | 2.66 | 0.40 | 1.90 |
| 52 | 5.04 | Ga 51% | 2.66 | 2.66 | 0.40 | 1.90 |
| 53 | 5.08 | Ga 70% | 2.13 | 2.13 | 0.89 | 1.72 |
| 54 | 5.15 | Ga 79% | 2.12 | 2.12 | 1.77 | 2.01 |
| 55 | 5.20 | Ga 81% | 2.29 | 2.29 | 1.19 | 1.92 |
| 56 | 5.20 | Ga 81% | 2.29 | 2.29 | 1.19 | 1.92 |
| 57 | 5.49 | Ga 96% | 2.17 | 2.17 | 2.23 | 2.19 |
| 58 | 5.57 | Ga 78% | 2.00 | 2.00 | 1.85 | 1.95 |
| 59 | 5.57 | Ga 78% | 2.00 | 2.00 | 1.85 | 1.95 |
| 60 | 5.71 | Ga 100% | 1.41 | 1.41 | 1.18 | 1.34 |
| 61 | 5.75 | Zn 75% | 2.25 | 2.25 | 1.43 | 1.98 |
| 62 | 5.78 | Ga 78% | 2.36 | 2.36 | 1.29 | 2.00 |
| 63 | 6.17 | Zn 58% | 2.10 | 2.10 | 1.52 | 1.91 |
| 64 | 6.17 | Zn 56% | 2.10 | 2.10 | 1.52 | 1.91 |
| 65 | 6.17 | Zn 56% | 2.10 | 2.10 | 1.52 | 1.91 |
| 66 | 6.55 | Ga 100% | 1.55 | 1.55 | 2.38 | 1.83 |
| 67 | 7.82 | Co 75% | 1.78 | 1.78 | 1.41 | 1.66 |
| 68 | 8.05 | Co 65% | 1.76 | 1.76 | 1.60 | 1.71 |
| 69 | 8.15 | Co 69% | 1.60 | 1.60 | 2.02 | 1.74 |
| 70 | 8.15 | Co 69% | 1.60 | 1.60 | 2.02 | 1.74 |
| 71 | 8.17 | Co 70% | 1.60 | 1.60 | 2.03 | 1.74 |
| 72 | 8.17 | Co 70% | 1.60 | 1.60 | 2.03 | 1.74 |

Over the whole mesh, with the branches numbered by frequency at each wave vector:

| Branch | Range (THz) | Mean γ | Its standard deviation | Heat capacity at 300 K (k) | Mostly |
| --- | --- | --- | --- | --- | --- |
| 1 | 0.15 to 1.13 | −1.74 | 1.45 | 0.998 | Ga 54% |
| 2 | 0.26 to 1.26 | −0.21 | 0.50 | 0.998 | Ga 53% |
| 3 | 0.38 to 1.51 | 0.68 | 0.71 | 0.996 | Ga 58% |
| 4 | 1.00 to 1.59 | 1.01 | 0.59 | 0.996 | Ga 55% |
| 5 | 1.34 to 1.76 | 1.10 | 0.38 | 0.995 | Ga 58% |
| 6 | 1.43 to 1.82 | 1.42 | 0.23 | 0.994 | Ga 63% |
| 7 | 1.52 to 2.05 | 1.42 | 0.30 | 0.993 | Ga 64% |
| 8 | 1.54 to 2.06 | 1.52 | 0.33 | 0.992 | Ga 64% |
| 9 | 1.60 to 2.15 | 1.47 | 0.40 | 0.991 | Ga 61% |
| 10 | 2.00 to 2.23 | 1.60 | 0.32 | 0.990 | Ga 65% |
| 11 | 2.04 to 2.25 | 1.52 | 0.16 | 0.990 | Ga 77% |
| 12 | 2.07 to 2.31 | 1.47 | 0.17 | 0.989 | Ga 80% |
| 13 | 2.18 to 2.39 | 1.50 | 0.23 | 0.989 | Ga 73% |
| 14 | 2.20 to 2.43 | 1.47 | 0.26 | 0.989 | Ga 67% |
| 15 | 2.27 to 2.49 | 1.61 | 0.18 | 0.988 | Ga 59% |
| 16 | 2.30 to 2.50 | 1.56 | 0.23 | 0.988 | Ga 54% |
| 17 | 2.32 to 2.54 | 1.50 | 0.20 | 0.987 | Ga 60% |
| 18 | 2.36 to 2.60 | 1.57 | 0.19 | 0.987 | Ga 59% |
| 19 | 2.42 to 2.70 | 1.68 | 0.15 | 0.986 | Ga 65% |
| 20 | 2.46 to 2.71 | 1.72 | 0.16 | 0.985 | Ga 67% |
| 21 | 2.63 to 2.79 | 1.80 | 0.17 | 0.984 | Ga 71% |
| 22 | 2.67 to 2.85 | 1.98 | 0.14 | 0.984 | Ga 72% |
| 23 | 2.71 to 2.99 | 1.84 | 0.15 | 0.983 | Ga 75% |
| 24 | 2.73 to 3.16 | 1.86 | 0.15 | 0.981 | Ga 82% |
| 25 | 2.98 to 3.28 | 1.93 | 0.16 | 0.980 | Ga 71% |
| 26 | 3.04 to 3.34 | 1.82 | 0.18 | 0.979 | Ga 72% |
| 27 | 3.07 to 3.38 | 1.86 | 0.12 | 0.978 | Ga 68% |
| 28 | 3.18 to 3.45 | 1.91 | 0.08 | 0.977 | Ga 73% |
| 29 | 3.29 to 3.49 | 1.95 | 0.08 | 0.976 | Ga 82% |
| 30 | 3.33 to 3.53 | 1.89 | 0.12 | 0.975 | Ga 81% |
| 31 | 3.46 to 3.71 | 1.78 | 0.11 | 0.974 | Ga 74% |
| 32 | 3.49 to 3.76 | 1.75 | 0.11 | 0.973 | Ga 79% |
| 33 | 3.55 to 3.83 | 1.72 | 0.11 | 0.972 | Ga 76% |
| 34 | 3.59 to 3.90 | 1.69 | 0.13 | 0.971 | Ga 81% |
| 35 | 3.71 to 3.99 | 1.44 | 0.16 | 0.969 | Ga 77% |
| 36 | 3.77 to 4.06 | 1.55 | 0.18 | 0.968 | Ga 80% |
| 37 | 3.82 to 4.10 | 1.55 | 0.15 | 0.967 | Ga 82% |
| 38 | 3.92 to 4.15 | 1.64 | 0.14 | 0.966 | Ga 83% |
| 39 | 3.94 to 4.23 | 1.68 | 0.16 | 0.965 | Ga 80% |
| 40 | 4.02 to 4.31 | 1.69 | 0.13 | 0.963 | Ga 81% |
| 41 | 4.06 to 4.34 | 1.74 | 0.11 | 0.963 | Ga 84% |
| 42 | 4.23 to 4.50 | 1.75 | 0.09 | 0.961 | Ga 80% |
| 43 | 4.29 to 4.53 | 1.79 | 0.08 | 0.960 | Ga 74% |
| 44 | 4.30 to 4.60 | 1.84 | 0.08 | 0.959 | Ga 73% |
| 45 | 4.31 to 4.67 | 1.85 | 0.07 | 0.958 | Ga 74% |
| 46 | 4.50 to 4.70 | 1.80 | 0.09 | 0.956 | Ga 75% |
| 47 | 4.60 to 4.86 | 1.88 | 0.03 | 0.955 | Ga 80% |
| 48 | 4.66 to 4.89 | 1.87 | 0.03 | 0.953 | Ga 71% |
| 49 | 4.74 to 4.99 | 1.87 | 0.05 | 0.951 | Ga 67% |
| 50 | 4.83 to 5.03 | 1.87 | 0.04 | 0.950 | Ga 64% |
| 51 | 4.89 to 5.08 | 1.86 | 0.03 | 0.949 | Ga 64% |
| 52 | 4.98 to 5.11 | 1.87 | 0.05 | 0.947 | Ga 67% |
| 53 | 5.03 to 5.14 | 1.90 | 0.06 | 0.947 | Ga 68% |
| 54 | 5.08 to 5.23 | 1.88 | 0.05 | 0.945 | Ga 66% |
| 55 | 5.16 to 5.31 | 1.87 | 0.03 | 0.943 | Ga 64% |
| 56 | 5.20 to 5.51 | 1.90 | 0.04 | 0.941 | Ga 70% |
| 57 | 5.33 to 5.60 | 1.93 | 0.04 | 0.939 | Ga 79% |
| 58 | 5.43 to 5.61 | 1.93 | 0.03 | 0.937 | Ga 80% |
| 59 | 5.54 to 5.84 | 1.97 | 0.05 | 0.934 | Ga 81% |
| 60 | 5.62 to 5.92 | 1.99 | 0.04 | 0.932 | Ga 84% |
| 61 | 5.74 to 5.95 | 1.95 | 0.04 | 0.930 | Ga 58% |
| 62 | 5.78 to 6.17 | 1.88 | 0.08 | 0.926 | Zn 56% |
| 63 | 6.05 to 6.25 | 1.85 | 0.09 | 0.922 | Ga 54% |
| 64 | 6.17 to 6.33 | 1.87 | 0.06 | 0.921 | Ga 52% |
| 65 | 6.18 to 6.39 | 1.81 | 0.08 | 0.920 | Ga 66% |
| 66 | 6.33 to 6.57 | 1.76 | 0.02 | 0.916 | Ga 91% |
| 67 | 7.76 to 7.93 | 1.66 | 0.02 | 0.878 | Co 73% |
| 68 | 7.91 to 8.11 | 1.69 | 0.01 | 0.874 | Co 69% |
| 69 | 8.04 to 8.19 | 1.71 | 0.01 | 0.871 | Co 73% |
| 70 | 8.06 to 8.21 | 1.72 | 0.01 | 0.870 | Co 72% |
| 71 | 8.17 to 8.36 | 1.73 | 0.00 | 0.867 | Co 70% |
| 72 | 8.17 to 8.40 | 1.73 | 0.00 | 0.865 | Co 69% |

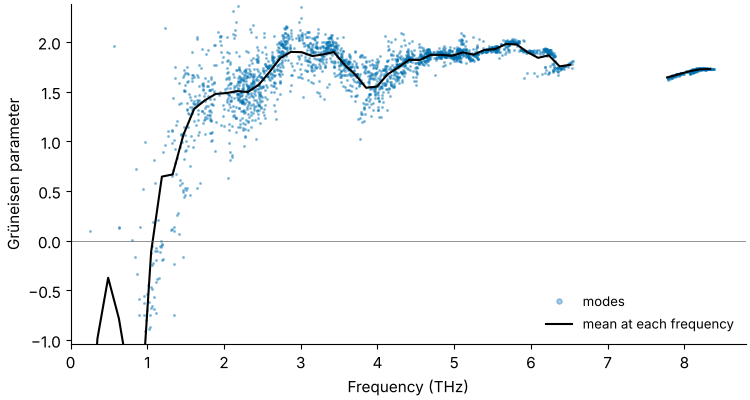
The volume Grüneisen parameters of 2,500 modes of S515 picked at random from the mesh, of which 23 lie outside the plot. A positive one softens as the crystal swells. Modes with a negative one hold 2.7% of the heat capacity at 300 K.

#### Expansion to first order

Warming at a fixed cell builds up a thermal pressure, positive in compression, whose slope with temperature is Σ c·γᵢ/V over the modes, where c is a mode's heat capacity. Letting the cell yield turns that into α = S·Σ c·γ/V. At 300 K, Cv = 2.8769 k per atom and V = 17.021 Å³ per atom, so Cv/V = 2.3336 MPa/K.

| Direction | γ, weighted by heat capacity | Thermal pressure's slope (MPa/K) | α (10⁻⁶/K) |
| --- | --- | --- | --- |
| xx | 1.989 | 4.641 | 36.89 |
| yy | 1.989 | 4.641 | 36.89 |
| zz | 0.918 | 2.142 | −28.26 |
| yz | 0.000 | 0.000 | 0.00 |
| xz | 0.000 | 0.000 | 0.00 |
| xy | 0.000 | 0.000 | 0.00 |

The first three add up to a volume coefficient of 45.5×10⁻⁶/K, and the shears are engineering strains. The tensor's principal values are −28.3, 36.9, 36.9×10⁻⁶/K. Zero-point motion alone swells the static cell by 0.53% in volume. The heat capacity at constant pressure adds T·V·α·C·α, which is 0.1042 k per atom at 300 K.

| T (K) | γ = αBV/Cv | α along a (10⁻⁶/K) | along b | along c | α volume | Volume over the static one (%) | Cp (J/(K mol of atoms)) |
| --- | --- | --- | --- | --- | --- | --- | --- |
| 30 | 0.781 | 8.23 | 8.23 | −11.69 | 4.77 | 0.530 | 4.380 |
| 40 | 0.977 | 13.31 | 13.31 | −16.87 | 9.76 | 0.537 | 7.165 |
| 50 | 1.089 | 17.74 | 17.74 | −20.61 | 14.87 | 0.550 | 9.801 |
| 75 | 1.225 | 25.48 | 25.48 | −25.52 | 25.43 | 0.601 | 14.950 |
| 100 | 1.283 | 29.82 | 29.82 | −27.28 | 32.37 | 0.674 | 18.227 |
| 125 | 1.313 | 32.34 | 32.34 | −27.92 | 36.77 | 0.760 | 20.301 |
| 150 | 1.331 | 33.89 | 33.89 | −28.16 | 39.62 | 0.856 | 21.666 |
| 200 | 1.349 | 35.58 | 35.58 | −28.28 | 42.88 | 1.063 | 23.287 |
| 250 | 1.357 | 36.42 | 36.42 | −28.28 | 44.55 | 1.282 | 24.197 |
| 300 | 1.362 | 36.89 | 36.89 | −28.26 | 45.52 | 1.508 | 24.787 |
| 350 | 1.365 | 37.18 | 37.18 | −28.24 | 46.11 | 1.737 | 25.214 |
| 400 | 1.367 | 37.37 | 37.37 | −28.23 | 46.51 | 1.969 | 25.550 |
| 450 | 1.368 | 37.50 | 37.50 | −28.21 | 46.79 | 2.202 | 25.831 |
| 500 | 1.369 | 37.59 | 37.59 | −28.20 | 46.99 | 2.436 | 26.078 |
| 600 | 1.370 | 37.72 | 37.72 | −28.19 | 47.25 | 2.908 | 26.511 |
| 700 | 1.371 | 37.79 | 37.79 | −28.18 | 47.41 | 3.381 | 26.896 |
| 800 | 1.371 | 37.84 | 37.84 | −28.18 | 47.51 | 3.856 | 27.256 |

Under 30 K the mesh is too coarse for the few modes that count. By 900 K the strain from warming has passed 1.7% in the mean or 3% in one direction, and a theory of first order gives no value.

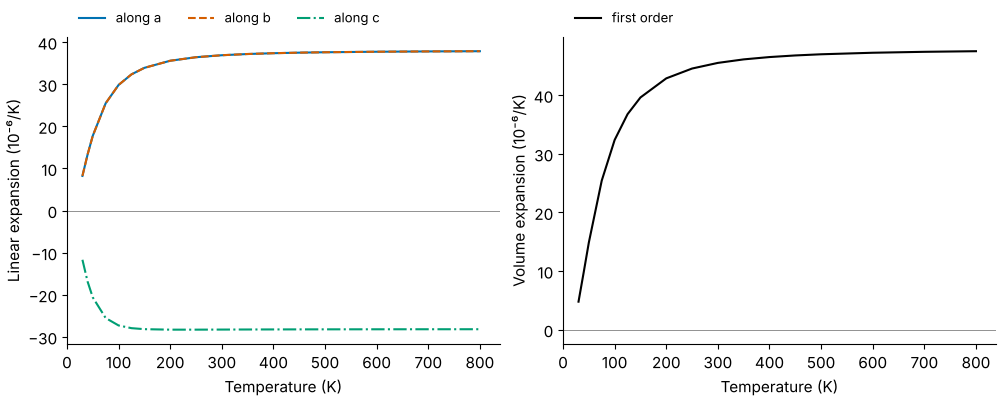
The coefficients of thermal expansion of S515, along the conventional cell's axes to first order (left) and of its volume (right). The first-order curves end before the strain from warming passes 1.7% in the mean or 3% in one direction.

#### The quasi-harmonic approximation over volume

At each of these volumes the cell's shape and the atoms were relaxed in the static potential, and the phonons were calculated again. Energies are in meV per atom, the static one being measured from the static minimum.

| Change (%) | Volume (Å³/atom) | Static energy | Static pressure (GPa) | Lowest mode (THz) | Mean (THz) | Phonons' free energy at 0 K | 300 K | 600 K | 900 K | In the fit |
| --- | --- | --- | --- | --- | --- | --- | --- | --- | --- | --- |
| −3.5 | 16.425 | 4.90 | 2.736 | 0.18 | 4.325 | 26.83 | −35.98 | −182.27 | −368.52 | no |
| −2.0 | 16.681 | 1.55 | 1.488 | 0.17 | 4.223 | 26.20 | −37.71 | −185.59 | −373.47 | no |
| −1.0 | 16.851 | 0.38 | 0.719 | 0.18 | 4.151 | 25.75 | −39.08 | −188.24 | −377.41 | no |
| 0.0 | 17.021 | 0.00 | 0.000 | 0.15 | 4.080 | 25.31 | −40.52 | −191.02 | −381.55 | no |
| 1.0 | 17.191 | 0.36 | −0.679 | 0.17 | 4.027 | 24.98 | −41.27 | −192.46 | −383.70 | no |
| 2.0 | 17.362 | 1.42 | −1.319 | 0.15 | 3.955 | 24.54 | −42.82 | −195.46 | −388.18 | no |
| 3.5 | 17.617 | 4.24 | −2.203 | 0.12 | 3.856 | 23.92 | −44.84 | −199.40 | −394.05 | no |
| 5.0 | 17.872 | 8.40 | −2.997 | 0.07 | 3.761 | 23.33 | −46.80 | −203.20 | −399.71 | no |
| 7.0 | 18.213 | 15.78 | −3.934 | 0.09i | 3.640 | 22.58 | −49.41 | −208.29 | −407.31 | no |
| 9.5 | 18.638 | 27.59 | −4.922 | 0.17i | 3.493 | 21.67 | −52.71 | −214.73 | −416.92 | no |

Modes that are imaginary or under 0.1 THz are left out of the sums, and take their entropy with them. So the fit uses the longest run of volumes round the static one in which a real lowest mode keeps a third of its frequency, the share that is left out changes by under 0.05%, the cell relaxed, and the results lie on smooth curves.

Fewer than five volumes remain, or the least free energy lies outside them even at 0 K, so this route gives no value.

#### Error bars

The first-order calculation was repeated with a supercell of 144 atoms, a mesh of 6×6×8 and strains of ±1.0%. Its lowest mode is 0.28 THz. At 300 K the two runs give the following.

| Run | α along a (10⁻⁶/K) | along b | along c | α volume | γ = αBV/Cv | Static B (GPa) | Cp (J/(K mol of atoms)) | Entropy (J/(K mol of atoms)) |
| --- | --- | --- | --- | --- | --- | --- | --- | --- |
| Main | 36.89 | 36.89 | −28.26 | 45.52 | 1.36 | 69.83 | 24.79 | 39.03 |
| Repeated | 29.02 | 29.02 | −4.67 | 53.37 | 1.60 | 69.97 | 24.71 | 39.03 |

| Value | Source | Arithmetic | Change |
| --- | --- | --- | --- |
| Volume expansion, first order (10⁻⁶/K) | supercell, mesh and strain | 53.37 − 45.52 | 7.85 |
| Grüneisen parameter, αBV/Cv | supercell, mesh and strain | 1.60 − 1.36 | 0.24 |
| Cp (J/(K mol of atoms)) | supercell, mesh and strain | 24.71 − 24.79 | −0.08 |
| Cp (J/(K mol of atoms)) | the expansion's bar | 2 × 7.85/102.03 × 0.87, which is Cp − Cv; 102.03 is the sum of the principal expansions without their signs | 0.13 |
| Vibrational entropy (J/(K mol of atoms)) | supercell, mesh and strain | 39.03 − 39.03 | 0.00 |
| Static bulk modulus (GPa) | supercell, mesh and strain | 69.97 − 69.83 | 0.14 |

A value's bar is the root of the sum of the squares of its changes, and at least one in the last place that is printed.

### The polymorph's values

| At 300 K | Value | Error bar | The bar covers |
| --- | --- | --- | --- |
| Volume expansion, first order (10⁻⁶/K) | 45.5 | ±7.8 | supercell, mesh and strain |
| Grüneisen parameter, αBV/Cv | 1.36 | ±0.24 | supercell, mesh and strain |
| Cp (J/(K mol of atoms)) | 24.79 | ±0.15 | supercell, mesh and strain; the expansion's bar |
| Vibrational entropy (J/(K mol of atoms)) | 39.03 | ±0.01 | supercell, mesh and strain |
| Static bulk modulus (GPa) | 69.8 | ±0.1 | supercell, mesh and strain |
| Cp (J/(g K)) | 0.366 | ±0.002 | supercell, mesh and strain; the expansion's bar |
| Debye temperature of the hot limit, from the mean square frequency (K) | 278 | not calculated | nothing |

The linear expansion of S515 at 300 K, to first order and in 10⁻⁶/K, is:

| Run | Along a | Along b | Along c | Least principal value | Middle | Greatest |
| --- | --- | --- | --- | --- | --- | --- |
| Main | 36.9 | 36.9 | −28.3 | −28.3 | 36.9 | 36.9 |
| Repeated with other settings | 29.0 | 29.0 | −4.7 | −4.7 | 29.0 | 29.0 |

As a test, six supercells were drawn from the harmonic phonons' own distribution of displacements, with zero-point motion. This is the rms force that the harmonic constants miss in them, as a share of the whole, at the first of 100, 300 and 600 K where it passes 40%. A large share need not shift an element's mean frequency much.

| T (K) | All atoms of S515 | Co | Zn | Ga |
| --- | --- | --- | --- | --- |
| 600 | 44% | 33% | 50% | 43% |

No bar covers anharmonicity beyond the quasi-harmonic level or the functional's error. For S515 the route over volume gave too little to compare with, so the expansion's bar lacks the two theories' difference, which may be its largest part. In S515 44% of the rms force at 600 K isn't harmonic, so its values at that temperature and above are rough. Values above room temperature assume that the phase survives. The electrons' heat capacity is left out.

## Powder patterns and thermal motion of polymorph S515

DFT here is VASP in r²SCAN+rVV10.

The phonons here are calculated in the learned interatomic potential that was used for the structure search.

A powder pattern is how a laboratory would recognise the phase. The lines' places follow from the cell by Bragg's law, λ = 2d sin θ, and their strengths from the structure factor F = Σ f·exp(−2π² g·U·g)·exp(2πi g·r), summed over the atoms. Here g is the reciprocal vector of length 1/d, r an atom's place, U its tensor of mean square displacements, and f its scattering strength. For X-rays f starts at the atomic number and falls with sin θ/λ, and for neutrons it's a fixed length, which doesn't grow with the atomic number. Both come from standard tables for neutral, natural atoms. The wavelength is set to λ = 1.5406 Å (copper Kα₁) throughout.

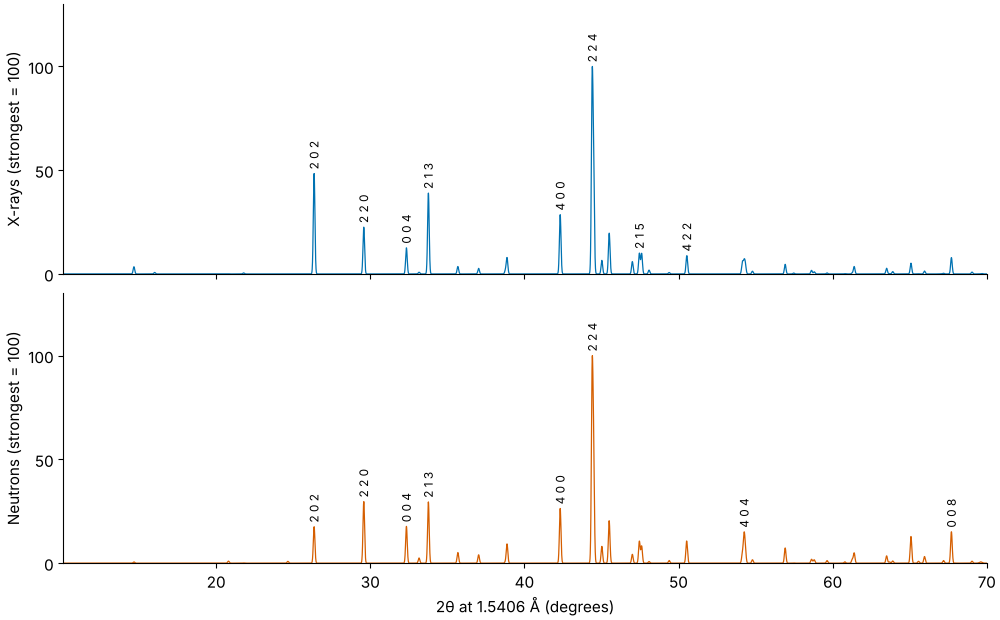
The calculated powder pattern of S515, for X-rays (top) and neutrons (bottom). Lines are given a full width of 0.12°, and some strong peaks are labelled, in the conventional cell of S515, by the reflection that adds the most at their top.

### Polymorph S515

DFT's static cell, in I4/mcm, has a = 8.437, b = 8.437 and c = 11.157 Å, with α = 90.0°, β = 90.0° and γ = 90.0°. The thermal strain comes from the learned potential's phonons in twelve strained cells. To first order it is the elastic compliance times Σ E·γ/V, where E is a mode's energy with its zero-point part, γ its Grüneisen tensor and V the volume. At 300 K that gives 1.17%, 1.17% and −0.84% along a, b and c. The cell then has a = 8.536, b = 8.536 and c = 11.063 Å, with α = 90.0°, β = 90.0° and γ = 90.0°, which is 1.5% larger in volume. The fractional coordinates are left as DFT's.

#### Thermal motion

An atom of mass m has U = Σ E·e·e*/(m·ω²), averaged over the mesh's wave vectors and summed over the branches, where E is a mode's energy with its zero-point part and e the atom's part of its eigenvector. These come from the learned potential's harmonic phonons, on a mesh of 8×8×10. A finite mesh misses a little of the longest waves' motion. At 300 K the distinct sites have the following, in Å², with B = 8π²U for the mean.

| Element and Wyckoff letter | x | y | z | Least U | Middle | Greatest | Mean U | B |
| --- | --- | --- | --- | --- | --- | --- | --- | --- |
| Co a | 0.0000 | 0.0000 | 0.2500 | 0.0068 | 0.0068 | 0.0072 | 0.0069 | 0.55 |
| Zn h | 0.1871 | 0.3129 | 0.5000 | 0.0103 | 0.0152 | 0.0234 | 0.0163 | 1.29 |
| Zn b | 0.0000 | 0.5000 | 0.2500 | 0.0129 | 0.0129 | 0.0489 | 0.0249 | 1.96 |
| Ga m | 0.5485 | 0.2706 | 0.1304 | 0.0085 | 0.0139 | 0.0173 | 0.0132 | 1.04 |

| T (K) | Mean U of Co | Mean U of Zn | Mean U of Ga |
| --- | --- | --- | --- |
| 0 | 0.0016 | 0.0028 | 0.0023 |
| 100 | 0.0028 | 0.0069 | 0.0049 |
| 200 | 0.0048 | 0.0129 | 0.0090 |
| 300 | 0.0069 | 0.0192 | 0.0132 |
| 400 | 0.0091 | 0.0254 | 0.0175 |
| 600 | 0.0135 | 0.0380 | 0.0261 |
| 900 | 0.0202 | 0.0570 | 0.0391 |

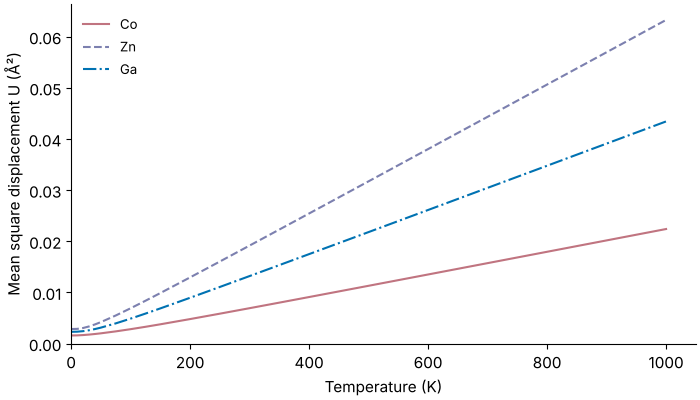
The harmonic mean square displacement along one direction in S515, averaged over directions and over each element's atoms. What remains at 0 K is zero-point motion.

#### The strongest X-ray line, worked through

For 2 2 4, d = 2.0389 Å, so 2θ = 44.39° and sin θ/λ = 0.2452 per Å. Each element's sum is over its atoms in the calculated cell of 24, and holds their phases and thermal factors.

| Element | f (electrons) | Sum, real part | Imaginary part |
| --- | --- | --- | --- |
| Co | 19.53 | 1.935 | 0.000 |
| Zn | 22.65 | 3.579 | 0.000 |
| Ga | 23.35 | 11.801 | 0.000 |

Adding f times each sum gives |F| = 394.4 electrons. The line's strength is |F|² times the number of equivalent reflections, 8, times the Lorentz and polarisation factor (1 + cos²2θ)/(sin²θ·cos θ) = 11.4. Neutrons have the same form without the factor 1 + cos²2θ.

#### Lines

From 2θ = 3.1° to 70°, 42 distinct reflections reach 1% of the strongest for X-rays or for neutrons. Reflections that overlap are listed apart.

| h k l | d (Å) | 2θ (°) | Equivalents | X-ray F (electrons) | X-ray strength (strongest = 100) | Neutron F (fm) | Neutron strength (strongest = 100) |
| --- | --- | --- | --- | --- | --- | --- | --- |
| 1 1 0 | 6.0356 | 14.66 | 4 | 34.0 | 3.9 | 4.5 | 0.7 |
| 2 0 0 | 4.2678 | 20.80 | 4 | 6.8 | 0.1 | 8.1 | 1.1 |
| 2 0 2 | 3.3790 | 26.36 | 8 | 164.7 | 54.4 | 30.7 | 19.9 |
| 2 2 0 | 3.0178 | 29.58 | 4 | 179.8 | 25.4 | 63.0 | 33.7 |
| 0 0 4 | 2.7657 | 32.34 | 2 | 209.2 | 14.2 | 74.8 | 20.1 |
| 3 1 0 | 2.6992 | 33.16 | 8 | 27.5 | 0.9 | 14.4 | 2.8 |
| 2 1 3 | 2.6522 | 33.77 | 16 | 135.8 | 43.5 | 35.5 | 33.4 |
| 1 1 4 | 2.5143 | 35.68 | 8 | 62.1 | 4.0 | 22.0 | 5.8 |
| 3 1 2 | 2.4258 | 37.03 | 16 | 39.5 | 3.0 | 14.3 | 4.6 |
| 2 0 4 | 2.3210 | 38.77 | 8 | 45.6 | 1.8 | 7.8 | 0.6 |
| 3 2 1 | 2.3150 | 38.87 | 16 | 70.9 | 8.7 | 22.6 | 10.4 |
| 4 0 0 | 2.1339 | 42.32 | 4 | 299.5 | 32.1 | 82.4 | 29.9 |
| 2 2 4 | 2.0389 | 44.39 | 8 | 394.4 | 100.0 | 111.2 | 100.0 |
| 4 1 1 | 2.0349 | 44.49 | 16 | 206.7 | 54.7 | 59.8 | 57.8 |
| 3 3 0 | 2.0119 | 45.02 | 4 | 153.7 | 7.4 | 48.2 | 9.2 |
| 3 2 3 | 1.9922 | 45.49 | 16 | 119.5 | 17.4 | 36.3 | 20.5 |
| 4 0 2 | 1.9909 | 45.52 | 8 | 94.5 | 5.4 | 20.2 | 3.2 |
| 3 1 4 | 1.9317 | 47.00 | 16 | 77.0 | 6.7 | 18.1 | 4.8 |
| 2 1 5 | 1.9142 | 47.46 | 16 | 100.3 | 11.1 | 28.7 | 11.9 |
| 4 2 0 | 1.9086 | 47.61 | 8 | 141.8 | 11.0 | 36.0 | 9.3 |
| 3 3 2 | 1.8907 | 48.09 | 8 | 62.1 | 2.1 | 11.2 | 0.9 |
| 0 0 6 | 1.8438 | 49.39 | 2 | 78.0 | 0.8 | 29.2 | 1.4 |
| 4 1 3 | 1.8052 | 50.52 | 16 | 65.4 | 4.1 | 26.0 | 8.8 |
| 4 2 2 | 1.8042 | 50.55 | 16 | 80.3 | 6.2 | 16.9 | 3.7 |
| 2 0 6 | 1.6926 | 54.14 | 8 | 123.3 | 6.2 | 29.4 | 5.0 |
| 4 0 4 | 1.6895 | 54.25 | 8 | 121.9 | 6.1 | 50.0 | 14.4 |
| 4 3 1 | 1.6872 | 54.33 | 16 | 77.3 | 4.9 | 24.2 | 6.8 |
| 5 1 0 | 1.6740 | 54.79 | 8 | 61.0 | 1.5 | 18.0 | 1.9 |
| 3 2 5 | 1.6165 | 56.92 | 16 | 84.4 | 5.2 | 27.8 | 8.3 |
| 2 2 6 | 1.5734 | 58.63 | 8 | 75.3 | 1.9 | 20.1 | 2.1 |
| 5 2 1 | 1.5690 | 58.81 | 16 | 41.0 | 1.1 | 12.9 | 1.7 |
| 4 3 3 | 1.5492 | 59.63 | 16 | 28.7 | 0.5 | 11.8 | 1.4 |
| 4 1 5 | 1.5117 | 61.27 | 16 | 28.8 | 0.5 | 14.5 | 2.0 |
| 4 4 0 | 1.5089 | 61.39 | 4 | 161.1 | 4.0 | 48.2 | 5.6 |
| 5 3 0 | 1.4639 | 63.50 | 8 | 103.6 | 3.1 | 29.6 | 4.0 |
| 4 4 2 | 1.4557 | 63.90 | 8 | 66.8 | 1.3 | 15.8 | 1.1 |
| 5 1 4 | 1.4321 | 65.08 | 16 | 103.6 | 5.8 | 40.7 | 14.6 |
| 6 0 0 | 1.4226 | 65.57 | 4 | 26.2 | 0.1 | 21.5 | 1.0 |
| 5 3 2 | 1.4151 | 65.96 | 16 | 54.4 | 1.6 | 20.5 | 3.6 |
| 6 1 1 | 1.3921 | 67.19 | 16 | 27.1 | 0.4 | 12.9 | 1.4 |
| 0 0 8 | 1.3828 | 67.70 | 2 | 376.7 | 8.9 | 128.6 | 17.2 |
| 3 3 6 | 1.3593 | 69.04 | 8 | 64.8 | 1.0 | 16.2 | 1.1 |

### Limits

As a test, six supercells were drawn from the harmonic phonons' own distribution of displacements, with zero-point motion. This is the rms force that the harmonic constants miss in them, as a share of the whole, at the first of 100, 300 and 600 K where it passes 40%. A large share need not shift an element's mean frequency much.

| T (K) | All atoms of S515 | Co | Zn | Ga |
| --- | --- | --- | --- | --- |
| 600 | 44% | 33% | 50% | 43% |

Texture, absorption, anomalous scattering and diffuse scattering are left out. In S515 44% of the rms force at 600 K isn't harmonic, so its values at that temperature and above are rough. Fluorescence from Co would raise the background at this wavelength (copper Kα₁).

## Local structure and the atoms' vibrations of polymorph S515

The phonons here are calculated in the learned interatomic potential that was used for the structure search.

Total scattering and X-ray absorption fine structure see distances between atoms, blurred by vibration. Neighbours tend to move together, so the blur is less than their separate motions would give. For two atoms joined by the unit vector d, the mean square relative displacement is σ² = d·U₁·d + d·U₂·d − 2⟨(d·u₁)(d·u₂)⟩, where U is an atom's own mean square displacement and the last term is summed over all the phonons with their phases.

### Polymorph S515

The phonons are the learned potential's, from a supercell of 360 atoms and a mesh of 8×8×10 wave vectors. Distances are those of its static structure, with no thermal expansion.

#### Near contacts

Each row is a set of contacts that symmetry makes equal, in the first shell of its two elements. Two elements are listed if their shortest distance is within 1.25 times the larger of their nearest-neighbour distances. A shell ends at the widest gap in their distances that begins within 1.35 times the shortest. σ² is in Å². The last column is the share of the two atoms' separate motion at 300 K that their moving together removes.

| Pair | Length (Å) | In the primitive cell | σ² at 20 K | σ² at 100 K | σ² at 200 K | σ² at 300 K | σ² at 450 K | σ² at 600 K | Correlation |
| --- | --- | --- | --- | --- | --- | --- | --- | --- | --- |
| Ga–Co | 2.404 | 16 | 0.0024 | 0.0028 | 0.0040 | 0.0055 | 0.0080 | 0.0105 | 64% |
| Zn–Ga | 2.591 | 16 | 0.0032 | 0.0042 | 0.0067 | 0.0096 | 0.0141 | 0.0186 | 64% |
| Zn–Ga | 2.731 | 16 | 0.0041 | 0.0065 | 0.0113 | 0.0165 | 0.0244 | 0.0324 | 56% |
| Zn–Ga | 2.752 | 16 | 0.0041 | 0.0067 | 0.0118 | 0.0172 | 0.0255 | 0.0338 | 48% |
| Ga–Ga | 2.644 | 8 | 0.0030 | 0.0041 | 0.0066 | 0.0095 | 0.0139 | 0.0184 | 54% |
| Ga–Ga | 2.827 | 8 | 0.0036 | 0.0052 | 0.0088 | 0.0128 | 0.0188 | 0.0250 | 53% |
| Ga–Ga | 2.829 | 16 | 0.0036 | 0.0055 | 0.0094 | 0.0136 | 0.0201 | 0.0266 | 48% |
| Ga–Ga | 2.903 | 8 | 0.0043 | 0.0077 | 0.0137 | 0.0201 | 0.0298 | 0.0396 | 26% |
| Ga–Ga | 3.389 | 8 | 0.0041 | 0.0068 | 0.0121 | 0.0177 | 0.0262 | 0.0348 | 27% |

Where a shell is narrow, a measurement sees its thermal σ² and the static variance of its lengths added together. By kind, and split at any gap of over 0.2 Å, these are:

| Pair | Contacts in the primitive cell | Mean length (Å) | Static variance (Å²) | Thermal σ² at 20 K (Å²) | At 300 K | Range of lengths (Å) | Range of σ² at 300 K |
| --- | --- | --- | --- | --- | --- | --- | --- |
| Ga–Co | 16 | 2.404 | 0.0000 | 0.0024 | 0.0055 | 2.404 to 2.404 | 0.0055 to 0.0055 |
| Zn–Ga | 48 | 2.691 | 0.0051 | 0.0038 | 0.0144 | 2.591 to 2.752 | 0.0096 to 0.0172 |
| Ga–Ga from 2.64 Å | 40 | 2.806 | 0.0074 | 0.0036 | 0.0139 | 2.644 to 2.903 | 0.0095 to 0.0201 |
| Ga–Ga from 3.39 Å | 8 | 3.389 | 0.0000 | 0.0041 | 0.0177 | 3.389 to 3.389 | 0.0177 to 0.0177 |

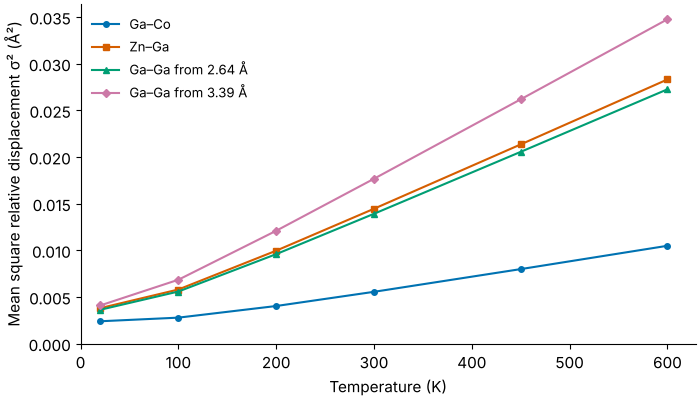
The mean σ² of each kind of near contact in S515. A stiff bond has a small value that rises slowly.

#### Pair distribution

Every pair within 13.5 Å adds a Gaussian of variance σ² at its distance. With ρᵢⱼ(r) the pairs of two elements per Å and per atom, each counted from both of its atoms, ρ the atoms per Å³ and w an element's weight, G(r) = Σ wᵢ·wⱼ·ρᵢⱼ(r)/(⟨w⟩²·r) − 4πr·ρ. Here ρ = 1/17.021. For X-rays w is taken as the atomic number, and for neutrons it is the natural element's scattering length in pymatgen's table. At 300 K, in 1/Å²:

| r (Å) | X-rays | neutrons |
| --- | --- | --- |
| 1.20 | −0.89 | −0.89 |
| 1.30 | −0.96 | −0.96 |
| 1.40 | −1.03 | −1.03 |
| 1.50 | −1.11 | −1.11 |
| 1.60 | −1.18 | −1.18 |
| 1.70 | −1.26 | −1.26 |
| 1.80 | −1.33 | −1.33 |
| 1.90 | −1.40 | −1.40 |
| 2.00 | −1.48 | −1.48 |
| 2.10 | −1.55 | −1.55 |
| 2.20 | −1.55 | −1.59 |
| 2.30 | −0.60 | −1.15 |
| 2.40 | 1.42 | 0.02 |
| 2.50 | 1.74 | 1.20 |
| 2.60 | 3.46 | 3.65 |
| 2.70 | 4.58 | 5.05 |
| 2.80 | 4.09 | 4.74 |
| 2.90 | 1.97 | 2.53 |
| 3.00 | −0.49 | −0.22 |
| 3.10 | −1.71 | −1.63 |
| 3.20 | −1.90 | −1.86 |
| 3.30 | −1.70 | −1.64 |
| 3.40 | −1.61 | −1.54 |
| 3.50 | −1.83 | −1.81 |
| 3.60 | −2.12 | −2.12 |
| 3.70 | −2.12 | −2.08 |
| 3.80 | −1.61 | −1.42 |
| 3.90 | −0.69 | −0.31 |
| 4.00 | 0.24 | 0.64 |
| 4.10 | 1.42 | 1.49 |
| 4.20 | 2.92 | 2.65 |
| 4.30 | 3.32 | 3.15 |
| 4.40 | 1.97 | 1.94 |
| 4.50 | 0.55 | 0.27 |
| 4.60 | 0.40 | −0.26 |
| 4.70 | 0.68 | 0.01 |
| 4.80 | 0.37 | 0.05 |
| 4.90 | 0.00 | 0.00 |
| 5.00 | −0.26 | −0.13 |
| 5.10 | −0.51 | −0.34 |
| 5.20 | −0.54 | −0.38 |
| 5.30 | −0.48 | −0.40 |
| 5.40 | −0.66 | −0.65 |
| 5.50 | −1.12 | −1.13 |
| 5.60 | −1.65 | −1.59 |
| 5.70 | −1.85 | −1.72 |
| 5.80 | −1.62 | −1.47 |
| 5.90 | −1.29 | −1.19 |
| 6.00 | −0.99 | −1.08 |
| 6.10 | −0.64 | −0.88 |
| 6.20 | −0.20 | −0.33 |
| 6.30 | 0.64 | 0.85 |
| 6.40 | 2.00 | 2.50 |
| 6.50 | 3.18 | 3.76 |
| 6.60 | 3.42 | 3.78 |
| 6.70 | 2.74 | 2.69 |
| 6.80 | 1.65 | 1.40 |
| 6.90 | 0.60 | 0.48 |
| 7.00 | −0.18 | −0.19 |
| 7.10 | −0.78 | −0.86 |
| 7.20 | −1.33 | −1.45 |
| 7.30 | −1.66 | −1.74 |
| 7.40 | −1.63 | −1.62 |
| 7.50 | −1.42 | −1.29 |
| 7.60 | −1.30 | −1.10 |
| 7.70 | −1.34 | −1.25 |
| 7.80 | −1.44 | −1.69 |
| 7.90 | −1.39 | −1.90 |
| 8.00 | −0.83 | −1.23 |

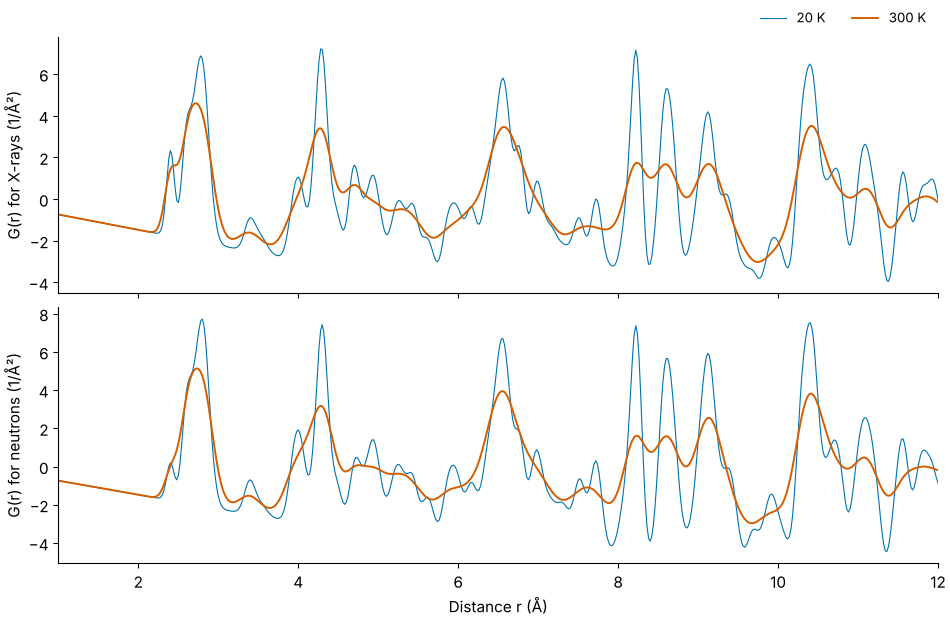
The reduced pair distribution function of S515 at 20 and 300 K, weighted for X-rays and for neutrons. The peaks' widths come from harmonic vibration alone, with no instrument's blur.

#### Kinetic energies and isotopes

An atom's kinetic energy K is half of its share of every mode's energy, and its mean force constant is its mass times its mean square angular frequency. K exceeds the classical 3kT/2 by an amount that, when hot, goes as the force constant over the mass, so among one element's sites the stiffest draws the heavy isotopes most. Modes too soft to count elsewhere are given their classical energy here. For a nominal isotope one unit heavier than the element's mean mass m, whether or not it has one, ln β = (K/kT − 3/2)/(m + 1), to first order in the mass. For the first site below at 300 K that is (42.911/25.852 − 1.5)/(58.93 + 1) = 2.67×10⁻³. Between two phases at equilibrium the difference of their 1000 ln β is the vibrational part of the fractionation, per thousand. In the heaviest elements the nucleus's size matters more.

| Element | Atoms | Nearest neighbour (Å) | K at 20 K (meV) | K at 300 K | K at 600 K | Force constant (N/m) | 1000 ln β at 300 K | At 600 K |
| --- | --- | --- | --- | --- | --- | --- | --- | --- |
| Co | 2 | 2.404 | 21.238 | 42.911 | 79.662 | 198 | 2.67 | 0.68 |
| Zn | 4 | 2.591 | 11.799 | 40.175 | 78.260 | 73 | 0.81 | 0.21 |
| Zn | 2 | 2.731 | 9.996 | 39.778 | 78.059 | 52 | 0.58 | 0.15 |
| Ga | 16 | 2.404 | 12.210 | 40.245 | 78.296 | 82 | 0.80 | 0.20 |

### Limits

As a test, six supercells were drawn from the harmonic phonons' own distribution of displacements, with zero-point motion. This is the rms force that the harmonic constants miss in them, as a share of the whole, at the first of 100, 300 and 600 K where it passes 40%. A large share need not shift an element's mean frequency much.

| T (K) | All atoms of S515 | Co | Zn | Ga |
| --- | --- | --- | --- | --- |
| 600 | 44% | 33% | 50% | 43% |

The motion is harmonic, so the peaks are symmetric. These values have no error bar of their own. In S515 44% of the rms force at 600 K isn't harmonic, so its values at that temperature and above are rough.

## Optical properties of Zn3Ga8Co in polymorph S515

It is one ordered structure, in space group I4/mcm.

#### Set-up

The cell has 24 atoms, and these vectors in Å, which fix the axes x, y and z and all fractional coordinates: a₁ = (-4.2183, 4.2183, 5.5783); a₂ = (4.2183, -4.2183, 5.5783); a₃ = (4.2183, 4.2183, -5.5783). The ground state is that of r²SCAN+rVV10 in VASP, at 600 eV on a 5×5×6 mesh, with 314 valence electrons.

```
       N       E                     dE             d eps       ncg     rms          rms(c)
DAV:   1    -0.263544087445E+03   -0.26354E+03   -0.32780E+01 30800   0.878E+01    0.255E+01
DAV:   2    -0.324310638034E+03   -0.60767E+02   -0.18449E+02 31160   0.340E+02    0.829E+01
DAV:   3    -0.254624308225E+03    0.69686E+02   -0.51189E+01 32850   0.804E+01    0.450E+00
DAV:   4    -0.255676206810E+03   -0.10519E+01   -0.99612E+00 31820   0.124E+01    0.618E+00
DAV:   5    -0.255640858400E+03    0.35348E-01   -0.10653E+00 34120   0.512E+00    0.750E+00
DAV:   6    -0.255469205834E+03    0.17165E+00   -0.45731E-01 33870   0.883E+00    0.841E+00
DAV:   7    -0.255503507832E+03   -0.34302E-01   -0.16934E-01 33950   0.125E+00    0.988E+00
DAV:   8    -0.255441222112E+03    0.62286E-01   -0.12330E-01 33130   0.409E+00    0.105E+01
DAV:   9    -0.255419899149E+03    0.21323E-01   -0.13504E-01 33950   0.227E+00    0.117E+01
DAV:  10    -0.255428199166E+03   -0.83000E-02   -0.44285E-02 27610   0.798E-01    0.122E+01
DAV:  11    -0.255424724894E+03    0.34743E-02   -0.23185E-02 34430   0.595E-01    0.132E+01
DAV:  12    -0.255426998705E+03   -0.22738E-02   -0.10884E-02 31500   0.334E-01    0.134E+01
DAV:  13    -0.255424781113E+03    0.22176E-02   -0.66599E-03 33090   0.403E-01    0.140E+01
DAV:  14    -0.255424546400E+03    0.23471E-03   -0.31951E-03 22380   0.163E-01    0.143E+01
DAV:  15    -0.255423790811E+03    0.75559E-03   -0.18046E-03 31470   0.156E-01    0.148E+01
DAV:  16    -0.255422266993E+03    0.15238E-02   -0.16621E-03 26170   0.230E-01    0.156E+01
DAV:  17    -0.255418745480E+03    0.35215E-02   -0.11582E-03 32320   0.152E-01    0.164E+01
DAV:  18    -0.255419795494E+03   -0.10500E-02   -0.12954E-03 30160   0.343E-01    0.153E+01
DAV:  19    -0.255419360465E+03    0.43503E-03   -0.92949E-03 31040   0.107E+00    0.121E+01
DAV:  20    -0.255419525613E+03   -0.16515E-03   -0.15842E-02 30930   0.681E-01    0.102E+01
DAV:  21    -0.255424021766E+03   -0.44962E-02   -0.22282E-02 33760   0.875E-01    0.893E+00
DAV:  22    -0.255424550876E+03   -0.52911E-03   -0.73177E-03 28310   0.310E-01    0.926E+00
DAV:  23    -0.255425063077E+03   -0.51220E-03   -0.40526E-03 24350   0.220E-01    0.984E+00
DAV:  24    -0.255424157273E+03    0.90580E-03   -0.37341E-03 32730   0.313E-01    0.957E+00
DAV:  25    -0.255423759010E+03    0.39826E-03   -0.58744E-03 33190   0.461E-01    0.926E+00
DAV:  26    -0.255424588076E+03   -0.82907E-03   -0.15226E-02 31250   0.810E-01    0.805E+00
DAV:  27    -0.255426064643E+03   -0.14766E-02   -0.79266E-03 33210   0.362E-01    0.760E+00
DAV:  28    -0.255426412128E+03   -0.34748E-03   -0.40682E-03 25190   0.181E-01    0.782E+00
DAV:  29    -0.255425841824E+03    0.57030E-03   -0.21317E-03 28570   0.200E-01    0.845E+00
DAV:  30    -0.255426200006E+03   -0.35818E-03   -0.15025E-03 23770   0.141E-01    0.841E+00
DAV:  31    -0.255425080348E+03    0.11197E-02   -0.56847E-04 21100   0.168E-01    0.940E+00
DAV:  32    -0.255424942866E+03    0.13748E-03   -0.20883E-04 21180   0.831E-02    0.952E+00
DAV:  33    -0.255425028666E+03   -0.85800E-04   -0.90350E-05 17260   0.701E-02    0.951E+00
DAV:  34    -0.255424946671E+03    0.81995E-04   -0.43624E-05 15020   0.461E-02    0.961E+00
DAV:  35    -0.255425290200E+03   -0.34353E-03   -0.74139E-05 15890   0.528E-02    0.940E+00
DAV:  36    -0.255425915112E+03   -0.62491E-03   -0.18621E-03 23320   0.141E-01    0.789E+00
DAV:  37    -0.255424913234E+03    0.10019E-02   -0.10369E-03 30370   0.162E-01    0.632E+00
DAV:  38    -0.255421718643E+03    0.31946E-02   -0.10975E-03 33420   0.351E-01    0.422E+00
DAV:  39    -0.255419283860E+03    0.24348E-02   -0.56187E-04 28880   0.193E-01    0.286E+00
DAV:  40    -0.255416889322E+03    0.23945E-02   -0.60368E-04 32400   0.228E-01    0.132E+00
DAV:  41    -0.255416242832E+03    0.64649E-03   -0.63212E-04 23970   0.127E-01    0.533E-01
DAV:  42    -0.255416100448E+03    0.14238E-03   -0.26195E-04 21770   0.898E-02    0.286E-01
DAV:  43    -0.255415962190E+03    0.13826E-03   -0.19279E-04 21900   0.119E-01    0.111E-01
DAV:  44    -0.255416166293E+03   -0.20410E-03   -0.74056E-05 20020   0.929E-02    0.212E-01
DAV:  45    -0.255415980096E+03    0.18620E-03   -0.74729E-05 20640   0.866E-02    0.806E-02
DAV:  46    -0.255416156323E+03   -0.17623E-03   -0.13436E-05 13810   0.666E-02    0.254E-01
DAV:  47    -0.255416218970E+03   -0.62648E-04   -0.68345E-06 11810   0.483E-02    0.311E-01
DAV:  48    -0.255416229267E+03   -0.10297E-04   -0.81456E-06 11510   0.421E-02    0.328E-01
DAV:  49    -0.255416145189E+03    0.84079E-04   -0.33417E-05 15650   0.582E-02    0.278E-01
DAV:  50    -0.255416100029E+03    0.45160E-04   -0.13251E-05 13350   0.517E-02    0.244E-01
DAV:  51    -0.255415905436E+03    0.19459E-03   -0.11976E-05 12300   0.528E-02    0.919E-02
DAV:  52    -0.255415906697E+03   -0.12614E-05   -0.28703E-05 15810   0.493E-02
   1 F= -.25541591E+03 E0= -.25540109E+03  d E =-.296376E-01
```

Its density was then held while many empty bands were found on other meshes. ε₂ is the sum of the squared dipoles of all the vertical transitions at each energy, broadened by Gaussians of 0.2 eV, and ε₁ follows from it by the Kramers–Kronig relation. This treats electrons and holes as independent, so it has no excitons, no local fields and no transitions that need a phonon. These are the optical run's main settings.

```
ENCUT = 600
NBANDS = 280
ISMEAR = 0
SIGMA = 0.2
METAGGA = R2SCAN
LUSE_VDW = True
BPARAM = 11.95
CPARAM = 0.0093
ICHARG = 11
LOPTICS = True
OMEGAMAX = 120
NEDOS = 12001
CSHIFT = 0.01
```

#### Convergence

Bands cross the Fermi level, so there is no gap, and the free electrons screen light with a plasma energy ωp, which their velocities at the Fermi level set. The run has no spin. Magnetic order or a larger cell, which it doesn't allow, could open a gap. A run is complete up to its top band's lowest level, measured from the Fermi level, and VASP rounds the number of bands up to suit its processors.

On the 6×6×7 mesh VASP gives this tensor of ωp², in eV²:

```
 plasma frequency squared (from intraband transitions)
      18.351       0.000      -0.000
       0.000      18.351       0.000
      -0.000       0.000      17.821
```

On the 7×7×8 mesh VASP gives this tensor of ωp², in eV²:

```
 plasma frequency squared (from intraband transitions)
      17.111       0.000      -0.000
       0.000      17.111       0.000
      -0.000       0.000      16.903
```

On the 8×8×8 mesh VASP gives this tensor of ωp², in eV²:

```
 plasma frequency squared (from intraband transitions)
      15.850      -0.000      -0.000
      -0.000      15.850       0.000
      -0.000       0.000      18.363
```

| Mesh | Distinct points | Bands | Complete to (eV) | ωp² along x (eV²) | Along y | Along z |
| --- | --- | --- | --- | --- | --- | --- |
| 6×6×7 | 76 | 300 | 21.59 | 18.35 | 18.35 | 17.82 |
| 7×7×8 | 116 | 300 | 21.61 | 17.11 | 17.11 | 16.90 |
| 8×8×8 | 59 | 300 | 21.71 | 15.85 | 15.85 | 18.36 |

A metal's sums are rough, so the meshes are averaged. The free electrons add −ωp² / (ω (ω + iγ)) to the tensor, with an assumed damping γ of 0.1 eV. VASP's mean ωp² is 17.301 eV², whose root is 4.16 eV.

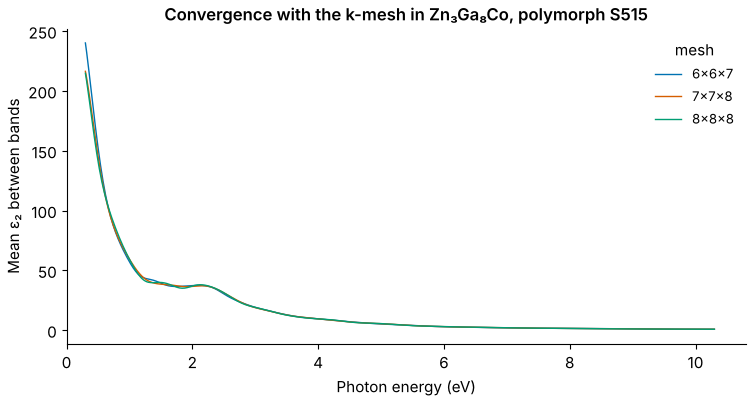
The mean ε₂ of transitions between bands on each k-mesh, as calculated, with no shift and no further smoothing.

#### The spectrum

These are rows of VASP's imaginary part, every 0.1 eV and then every 0.5, on the 8×8×8 mesh, which has only the transitions between bands.

```
  frequency dependent IMAGINARY DIELECTRIC FUNCTION (independent particle, no local field effects) density-density
     E(ev)      X         Y         Z        XY        YZ        ZX
    0.100000  187.459407  187.459407   93.637924   -0.000000    0.000000   -0.000000
    0.200000  266.980431  266.980431  140.257116   -0.000000    0.000000   -0.000000
    0.300000  246.534048  246.534048  151.435984   -0.000000    0.000000   -0.000000
    0.400000  189.901360  189.901360  152.351541   -0.000000    0.000000   -0.000000
    0.500000  139.079779  139.079779  146.148541   -0.000000    0.000000   -0.000000
    0.600000  106.275391  106.275391  133.040863   -0.000000    0.000000   -0.000000
    0.700000   87.110813   87.110813  116.881898   -0.000000    0.000000   -0.000000
    0.800000   74.797457   74.797457   98.178127   -0.000000    0.000000   -0.000000
    0.900000   65.994415   65.994415   78.432509   -0.000000    0.000000   -0.000000
    1.000000   58.543016   58.543016   60.897111   -0.000000    0.000000   -0.000000
    1.100000   51.025584   51.025584   47.699514    0.000000    0.000000   -0.000000
    1.200000   44.664840   44.664840   40.003802    0.000000    0.000000   -0.000000
    1.300000   41.672343   41.672343   36.924134    0.000000    0.000000   -0.000000
    1.400000   41.663914   41.663914   36.066436    0.000000    0.000000   -0.000000
    1.500000   41.878300   41.878300   36.020243   -0.000000    0.000000   -0.000000
    1.600000   40.251102   40.251102   36.404351    0.000000    0.000000   -0.000000
    1.700000   37.094747   37.094747   36.736237    0.000000    0.000000   -0.000000
    1.800000   34.431045   34.431045   37.030294    0.000000    0.000000   -0.000000
    1.900000   33.959279   33.959279   38.207656    0.000000    0.000000   -0.000000
    2.000000   35.238163   35.238163   40.155432    0.000000    0.000000   -0.000000
    2.100000   36.380370   36.380370   41.138233    0.000000    0.000000   -0.000000
    2.200000   36.335421   36.335421   40.329776    0.000000    0.000000   -0.000000
    2.300000   35.277481   35.277481   38.272018    0.000000    0.000000   -0.000000
    2.400000   33.559412   33.559412   35.309012    0.000000    0.000000   -0.000000
    2.500000   31.183386   31.183386   31.709752    0.000000    0.000000   -0.000000
    2.600000   28.188487   28.188487   27.930490    0.000000    0.000000   -0.000000
    2.700000   25.113037   25.113037   24.385351    0.000000    0.000000   -0.000000
    2.800000   22.603707   22.603707   21.538177    0.000000    0.000000   -0.000000
    2.900000   20.868425   20.868425   19.522636    0.000000    0.000000   -0.000000
    3.000000   19.615195   19.615195   18.003163    0.000000    0.000000   -0.000000
    3.100000   18.462330   18.462330   16.640279    0.000000    0.000000   -0.000000
    3.200000   17.242596   17.242596   15.166984    0.000000    0.000000   -0.000000
    3.300000   15.917038   15.917038   13.549212    0.000000    0.000000   -0.000000
    3.400000   14.557030   14.557030   12.142458    0.000000    0.000000   -0.000000
    3.500000   13.346010   13.346010   11.150412    0.000000    0.000000   -0.000000
    3.600000   12.357939   12.357939   10.400328    0.000000    0.000000   -0.000000
    3.700000   11.510916   11.510916    9.778620    0.000000    0.000000   -0.000000
    3.800000   10.773856   10.773856    9.339755    0.000000    0.000000   -0.000000
    3.900000   10.200894   10.200894    9.110139    0.000000    0.000000   -0.000000
    4.000000    9.771989    9.771989    8.981613    0.000000    0.000000   -0.000000
    4.100000    9.386193    9.386193    8.783556    0.000000    0.000000   -0.000000
    4.200000    8.965855    8.965855    8.393026    0.000000    0.000000   -0.000000
    4.300000    8.434444    8.434444    7.753434    0.000000    0.000000   -0.000000
    4.400000    7.775057    7.775057    6.993938    0.000000    0.000000   -0.000000
    4.500000    7.122763    7.122763    6.354271    0.000000    0.000000   -0.000000
    4.600000    6.612497    6.612497    5.937025    0.000000    0.000000   -0.000000
    4.700000    6.263884    6.263884    5.746677    0.000000    0.000000   -0.000000
    4.800000    6.036995    6.036995    5.721497    0.000000    0.000000   -0.000000
    4.900000    5.834872    5.834872    5.692464    0.000000    0.000000   -0.000000
    5.000000    5.550180    5.550180    5.542529    0.000000    0.000000   -0.000000
    5.100000    5.192117    5.192117    5.262914    0.000000    0.000000   -0.000000
    5.200000    4.822482    4.822482    4.881195    0.000000    0.000000   -0.000000
    5.300000    4.459977    4.459977    4.466358    0.000000    0.000000   -0.000000
    5.400000    4.126850    4.126850    4.077531    0.000000    0.000000   -0.000000
    5.500000    3.846321    3.846321    3.740217    0.000000    0.000000   -0.000000
    5.600000    3.627914    3.627914    3.500908    0.000000    0.000000   -0.000000
    5.700000    3.473743    3.473743    3.374008    0.000000    0.000000   -0.000000
    5.800000    3.335002    3.335002    3.297754    0.000000    0.000000   -0.000000
    5.900000    3.159357    3.159357    3.205312    0.000000    0.000000   -0.000000
    6.000000    2.974299    2.974299    3.073087    0.000000    0.000000   -0.000000
    6.100000    2.829667    2.829667    2.920404    0.000000    0.000000   -0.000000
    6.200000    2.717094    2.717094    2.801511    0.000000    0.000000   -0.000000
    6.300000    2.603022    2.603022    2.748568    0.000000    0.000000   -0.000000
    6.400000    2.487668    2.487668    2.701182    0.000000    0.000000   -0.000000
    6.500000    2.388814    2.388814    2.578805    0.000000    0.000000   -0.000000
    6.600000    2.304572    2.304572    2.400399    0.000000    0.000000   -0.000000
    6.700000    2.220308    2.220308    2.233588    0.000000    0.000000   -0.000000
    6.800000    2.134884    2.134884    2.097757    0.000000    0.000000   -0.000000
    6.900000    2.059774    2.059774    1.985425    0.000000    0.000000   -0.000000
    7.000000    1.998778    1.998778    1.905697   -0.000000    0.000000   -0.000000
    7.100000    1.942746    1.942746    1.862867   -0.000000    0.000000   -0.000000
    7.200000    1.882135    1.882135    1.836184    0.000000    0.000000   -0.000000
    7.300000    1.812214    1.812214    1.795814    0.000000    0.000000   -0.000000
    7.400000    1.741172    1.741172    1.723184    0.000000    0.000000   -0.000000
    7.500000    1.690076    1.690076    1.629846    0.000000    0.000000   -0.000000
    7.600000    1.662042    1.662042    1.554026   -0.000000    0.000000   -0.000000
    7.700000    1.638383    1.638383    1.519116   -0.000000    0.000000   -0.000000
    7.800000    1.605748    1.605748    1.505291   -0.000000    0.000000   -0.000000
    7.900000    1.561145    1.561145    1.477199   -0.000000    0.000000   -0.000000
    8.000000    1.506611    1.506611    1.428459   -0.000000    0.000000   -0.000000
    8.100000    1.446601    1.446601    1.380646   -0.000000    0.000000   -0.000000
    8.200000    1.388950    1.388950    1.348146   -0.000000    0.000000   -0.000000
    8.300000    1.344904    1.344904    1.321704   -0.000000    0.000000   -0.000000
    8.400000    1.315720    1.315720    1.279199   -0.000000    0.000000   -0.000000
    8.500000    1.285584    1.285584    1.216098   -0.000000    0.000000   -0.000000
    8.600000    1.242060    1.242060    1.156894   -0.000000    0.000000   -0.000000
    8.700000    1.192749    1.192749    1.125879   -0.000000    0.000000   -0.000000
    8.800000    1.152210    1.152210    1.118735   -0.000000    0.000000   -0.000000
    8.900000    1.123233    1.123233    1.112137   -0.000000    0.000000   -0.000000
    9.000000    1.094359    1.094359    1.091322   -0.000000    0.000000   -0.000000
    9.100000    1.053679    1.053679    1.054153   -0.000000    0.000000   -0.000000
    9.200000    1.004407    1.004407    1.005910   -0.000000    0.000000   -0.000000
    9.300000    0.962825    0.962825    0.960045   -0.000000    0.000000   -0.000000
    9.400000    0.937971    0.937971    0.929337   -0.000000    0.000000   -0.000000
    9.500000    0.923084    0.923084    0.917072   -0.000000    0.000000   -0.000000
    9.600000    0.906092    0.906092    0.917374   -0.000000    0.000000   -0.000000
    9.700000    0.880181    0.880181    0.918643   -0.000000    0.000000   -0.000000
    9.800000    0.849661    0.849661    0.911933   -0.000000    0.000000   -0.000000
    9.900000    0.825589    0.825589    0.897460   -0.000000    0.000000   -0.000000
   10.000000    0.811463    0.811463    0.880225   -0.000000    0.000000   -0.000000
   10.100000    0.801333    0.801333    0.859943   -0.000000    0.000000   -0.000000
   10.200000    0.790886    0.790886    0.834263   -0.000000    0.000000   -0.000000
   10.300000    0.779382    0.779382    0.807746   -0.000000    0.000000   -0.000000
   10.500000    0.751129    0.751129    0.768429   -0.000000    0.000000   -0.000000
   11.000000    0.684603    0.684603    0.678791   -0.000000    0.000000   -0.000000
   11.500000    0.613668    0.613668    0.615044   -0.000000    0.000000   -0.000000
   12.000000    0.561920    0.561920    0.554241   -0.000000    0.000000   -0.000000
   12.500000    0.526563    0.526563    0.496292   -0.000000    0.000000   -0.000000
   13.000000    0.474652    0.474652    0.463301   -0.000000    0.000000   -0.000000
   13.500000    0.434905    0.434905    0.444592   -0.000000    0.000000   -0.000000
   14.000000    0.401122    0.401122    0.414711   -0.000000    0.000000   -0.000000
   14.500000    0.351393    0.351393    0.388600    0.000000    0.000000   -0.000000
   15.000000    0.353513    0.353513    0.390694    0.000000    0.000000   -0.000000
   15.500000    0.406300    0.406300    0.455871    0.000000    0.000000   -0.000000
   16.000000    0.393152    0.393152    0.437615    0.000000    0.000000   -0.000000
   16.500000    0.381201    0.381201    0.405253   -0.000000    0.000000   -0.000000
   17.000000    0.372763    0.372763    0.383342    0.000000    0.000000   -0.000000
   17.500000    0.385964    0.385964    0.391969    0.000000    0.000000   -0.000000
   18.000000    0.368955    0.368955    0.373284    0.000000    0.000000   -0.000000
   18.500000    0.343001    0.343001    0.357395   -0.000000    0.000000   -0.000000
   19.000000    0.351467    0.351467    0.357562    0.000000    0.000000   -0.000000
   19.500000    0.335241    0.335241    0.352616   -0.000000    0.000000   -0.000000
   20.000000    0.322961    0.322961    0.341196    0.000000    0.000000   -0.000000
   20.500000    0.312551    0.312551    0.329922   -0.000000    0.000000   -0.000000
   21.000000    0.314719    0.314719    0.336968   -0.000000    0.000000   -0.000000
   21.500000    0.307042    0.307042    0.321116   -0.000000    0.000000   -0.000000
```

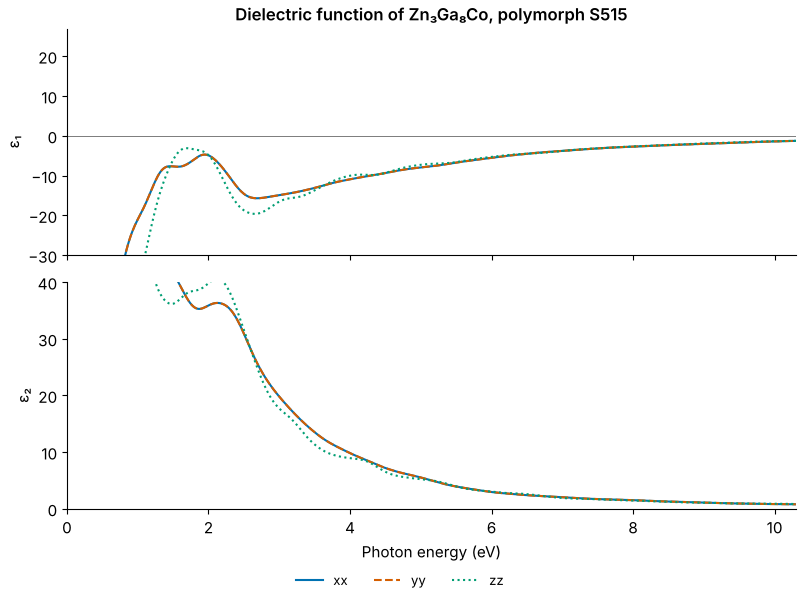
The real (top) and imaginary (bottom) diagonal parts of the dielectric tensor from independent transitions in r²SCAN+rVV10, with the free electrons' term. It is drawn from 0.1 eV, with the scales cut.

The table gives the tensor that results, in the axes above, each value as a mean over 0.02 eV. The complex index is n + ik = √ε, the absorption coefficient is α = 4πk/λ, and the reflectance face on is |(√ε − 1)/(√ε + 1)|². In the table n, k and α are those of the mean of the tensor's diagonal, and R is the mean over its three principal polarisations.

| Energy (eV) | ε₁ xx | ε₁ yy | ε₁ zz | ε₂ xx | ε₂ yy | ε₂ zz | n | k | α (1/µm) | R (%) |
| --- | --- | --- | --- | --- | --- | --- | --- | --- | --- | --- |
| 0.2 | -133.75 | -133.75 | -145.77 | 415.53 | 415.53 | 385.60 | 12.053 | 16.824 | 34.10 | 89.4 |
| 0.3 | -79.15 | -79.15 | -54.61 | 289.85 | 289.85 | 264.60 | 10.471 | 13.439 | 40.86 | 86.6 |
| 0.4 | -73.71 | -73.71 | -37.30 | 209.94 | 209.94 | 212.84 | 8.892 | 11.859 | 48.08 | 85.1 |
| 0.5 | -64.20 | -64.20 | -40.15 | 152.60 | 152.60 | 175.18 | 7.534 | 10.627 | 53.86 | 83.9 |
| 0.6 | -51.57 | -51.57 | -42.38 | 115.66 | 115.66 | 142.13 | 6.523 | 9.542 | 58.03 | 82.4 |
| 0.7 | -40.46 | -40.46 | -41.49 | 92.24 | 92.24 | 117.15 | 5.818 | 8.640 | 61.30 | 80.8 |
| 0.8 | -31.61 | -31.61 | -41.24 | 76.88 | 76.88 | 97.72 | 5.289 | 7.925 | 64.26 | 79.2 |
| 0.9 | -25.18 | -25.18 | -40.57 | 66.64 | 66.64 | 79.83 | 4.844 | 7.333 | 66.89 | 77.8 |
| 1.0 | -21.01 | -21.01 | -37.02 | 58.85 | 58.85 | 63.41 | 4.445 | 6.790 | 68.82 | 76.4 |
| 1.1 | -17.48 | -17.48 | -30.24 | 51.94 | 51.94 | 50.45 | 4.130 | 6.228 | 69.44 | 74.6 |
| 1.2 | -13.34 | -13.34 | -22.16 | 46.65 | 46.65 | 42.37 | 3.987 | 5.672 | 68.99 | 72.2 |
| 1.3 | -9.62 | -9.62 | -15.20 | 44.00 | 44.00 | 38.39 | 4.012 | 5.251 | 69.19 | 69.7 |
| 1.4 | -7.83 | -7.83 | -10.00 | 42.92 | 42.92 | 36.58 | 4.071 | 5.013 | 71.13 | 68.0 |
| 1.5 | -7.68 | -7.68 | -6.07 | 41.55 | 41.55 | 36.18 | 4.077 | 4.876 | 74.13 | 67.0 |
| 1.6 | -7.73 | -7.73 | -3.68 | 39.36 | 39.36 | 37.03 | 4.045 | 4.769 | 77.34 | 66.4 |
| 1.7 | -7.11 | -7.11 | -3.12 | 37.06 | 37.06 | 38.07 | 4.004 | 4.670 | 80.47 | 65.9 |
| 1.8 | -5.88 | -5.88 | -3.41 | 35.56 | 35.56 | 38.47 | 3.989 | 4.579 | 83.54 | 65.2 |
| 1.9 | -4.85 | -4.85 | -3.78 | 35.32 | 35.32 | 38.86 | 4.017 | 4.543 | 87.48 | 64.9 |
| 2.0 | -4.91 | -4.91 | -4.85 | 35.87 | 35.87 | 39.80 | 4.038 | 4.604 | 93.33 | 65.3 |
| 2.1 | -6.14 | -6.14 | -7.30 | 36.30 | 36.30 | 40.55 | 3.984 | 4.733 | 100.74 | 66.2 |
| 2.2 | -8.07 | -8.07 | -10.71 | 36.15 | 36.15 | 40.13 | 3.846 | 4.872 | 108.64 | 67.4 |
| 2.3 | -10.40 | -10.40 | -14.21 | 35.28 | 35.28 | 38.25 | 3.635 | 4.989 | 116.29 | 68.6 |
| 2.4 | -12.75 | -12.75 | -17.00 | 33.50 | 33.50 | 35.17 | 3.370 | 5.053 | 122.90 | 69.8 |
| 2.5 | -14.56 | -14.56 | -18.71 | 30.92 | 30.92 | 31.56 | 3.085 | 5.046 | 127.86 | 70.7 |
| 2.6 | -15.49 | -15.49 | -19.49 | 28.04 | 28.04 | 27.96 | 2.816 | 4.975 | 131.10 | 71.3 |
| 2.7 | -15.68 | -15.68 | -19.52 | 25.41 | 25.41 | 24.54 | 2.583 | 4.861 | 133.04 | 71.7 |
| 2.8 | -15.50 | -15.50 | -18.82 | 23.21 | 23.21 | 21.51 | 2.395 | 4.727 | 134.14 | 71.7 |
| 2.9 | -15.20 | -15.20 | -17.66 | 21.37 | 21.37 | 19.21 | 2.249 | 4.591 | 134.94 | 71.6 |
| 3.0 | -14.89 | -14.89 | -16.54 | 19.79 | 19.79 | 17.70 | 2.135 | 4.472 | 135.97 | 71.4 |
| 3.1 | -14.60 | -14.60 | -15.85 | 18.35 | 18.35 | 16.62 | 2.031 | 4.375 | 137.47 | 71.4 |
| 3.2 | -14.29 | -14.29 | -15.56 | 16.99 | 16.99 | 15.47 | 1.921 | 4.290 | 139.14 | 71.5 |
| 3.3 | -13.93 | -13.93 | -15.25 | 15.73 | 15.73 | 14.02 | 1.806 | 4.199 | 140.43 | 71.7 |
| 3.4 | -13.52 | -13.52 | -14.59 | 14.57 | 14.57 | 12.55 | 1.697 | 4.094 | 141.08 | 71.8 |
| 3.5 | -13.08 | -13.08 | -13.70 | 13.50 | 13.50 | 11.34 | 1.605 | 3.983 | 141.29 | 71.7 |
| 3.6 | -12.60 | -12.60 | -12.76 | 12.55 | 12.55 | 10.43 | 1.529 | 3.872 | 141.28 | 71.5 |
| 3.7 | -12.10 | -12.10 | -11.86 | 11.74 | 11.74 | 9.79 | 1.472 | 3.766 | 141.24 | 71.1 |
| 3.8 | -11.65 | -11.65 | -11.07 | 11.05 | 11.05 | 9.38 | 1.428 | 3.674 | 141.50 | 70.6 |
| 3.9 | -11.27 | -11.27 | -10.46 | 10.42 | 10.42 | 9.11 | 1.388 | 3.596 | 142.13 | 70.2 |
| 4.0 | -10.92 | -10.92 | -10.02 | 9.82 | 9.82 | 8.92 | 1.349 | 3.527 | 143.00 | 69.9 |
| 4.1 | -10.58 | -10.58 | -9.78 | 9.26 | 9.26 | 8.78 | 1.311 | 3.469 | 144.17 | 69.8 |
| 4.2 | -10.28 | -10.28 | -9.77 | 8.73 | 8.73 | 8.52 | 1.265 | 3.423 | 145.70 | 70.0 |
| 4.3 | -10.00 | -10.00 | -9.85 | 8.20 | 8.20 | 8.00 | 1.204 | 3.377 | 147.16 | 70.4 |
| 4.4 | -9.69 | -9.69 | -9.73 | 7.66 | 7.66 | 7.24 | 1.135 | 3.315 | 147.83 | 70.8 |
| 4.5 | -9.34 | -9.34 | -9.32 | 7.19 | 7.19 | 6.52 | 1.075 | 3.239 | 147.71 | 71.0 |
| 4.6 | -9.00 | -9.00 | -8.77 | 6.78 | 6.78 | 6.02 | 1.032 | 3.160 | 147.34 | 70.8 |
| 4.7 | -8.67 | -8.67 | -8.26 | 6.42 | 6.42 | 5.72 | 1.001 | 3.088 | 147.10 | 70.4 |
| 4.8 | -8.38 | -8.38 | -7.85 | 6.11 | 6.11 | 5.52 | 0.977 | 3.026 | 147.23 | 70.1 |
| 4.9 | -8.15 | -8.15 | -7.53 | 5.83 | 5.83 | 5.36 | 0.953 | 2.976 | 147.77 | 69.9 |
| 5.0 | -7.96 | -7.96 | -7.27 | 5.52 | 5.52 | 5.21 | 0.924 | 2.930 | 148.51 | 69.9 |
| 5.1 | -7.77 | -7.77 | -7.09 | 5.18 | 5.18 | 5.08 | 0.891 | 2.888 | 149.27 | 70.1 |
| 5.2 | -7.56 | -7.56 | -7.00 | 4.82 | 4.82 | 4.91 | 0.853 | 2.846 | 149.98 | 70.4 |
| 5.3 | -7.30 | -7.30 | -6.94 | 4.48 | 4.48 | 4.64 | 0.809 | 2.799 | 150.37 | 70.9 |
| 5.4 | -7.02 | -7.02 | -6.81 | 4.17 | 4.17 | 4.30 | 0.767 | 2.745 | 150.26 | 71.2 |
| 5.5 | -6.73 | -6.73 | -6.60 | 3.92 | 3.92 | 3.94 | 0.731 | 2.687 | 149.80 | 71.4 |
| 5.6 | -6.47 | -6.47 | -6.32 | 3.70 | 3.70 | 3.64 | 0.700 | 2.628 | 149.17 | 71.4 |
| 5.7 | -6.22 | -6.22 | -6.01 | 3.50 | 3.50 | 3.42 | 0.675 | 2.570 | 148.49 | 71.3 |
| 5.8 | -5.98 | -5.98 | -5.73 | 3.31 | 3.31 | 3.26 | 0.654 | 2.516 | 147.90 | 71.1 |
| 5.9 | -5.75 | -5.75 | -5.50 | 3.12 | 3.12 | 3.14 | 0.634 | 2.464 | 147.36 | 71.0 |
| 6.0 | -5.52 | -5.52 | -5.30 | 2.95 | 2.95 | 3.01 | 0.616 | 2.413 | 146.73 | 70.8 |
| 6.1 | -5.28 | -5.28 | -5.10 | 2.81 | 2.81 | 2.89 | 0.600 | 2.361 | 146.00 | 70.5 |
| 6.2 | -5.06 | -5.06 | -4.89 | 2.70 | 2.70 | 2.78 | 0.590 | 2.313 | 145.37 | 70.1 |
| 6.3 | -4.87 | -4.87 | -4.71 | 2.60 | 2.60 | 2.72 | 0.581 | 2.270 | 144.98 | 69.6 |
| 6.4 | -4.69 | -4.69 | -4.59 | 2.49 | 2.49 | 2.67 | 0.571 | 2.232 | 144.78 | 69.3 |
| 6.5 | -4.51 | -4.51 | -4.51 | 2.39 | 2.39 | 2.58 | 0.559 | 2.195 | 144.61 | 69.2 |
| 6.6 | -4.33 | -4.33 | -4.42 | 2.31 | 2.31 | 2.44 | 0.545 | 2.159 | 144.39 | 69.1 |
| 6.7 | -4.18 | -4.18 | -4.30 | 2.24 | 2.24 | 2.29 | 0.532 | 2.122 | 144.11 | 69.0 |
| 6.8 | -4.04 | -4.04 | -4.16 | 2.17 | 2.17 | 2.14 | 0.517 | 2.085 | 143.73 | 68.9 |
| 6.9 | -3.91 | -3.91 | -3.99 | 2.09 | 2.09 | 2.00 | 0.503 | 2.047 | 143.18 | 68.8 |
| 7.0 | -3.78 | -3.78 | -3.81 | 2.01 | 2.01 | 1.90 | 0.491 | 2.008 | 142.45 | 68.6 |
| 7.1 | -3.65 | -3.65 | -3.63 | 1.94 | 1.94 | 1.83 | 0.483 | 1.969 | 141.69 | 68.2 |
| 7.2 | -3.52 | -3.52 | -3.47 | 1.87 | 1.87 | 1.79 | 0.477 | 1.933 | 141.03 | 67.8 |
| 7.3 | -3.40 | -3.40 | -3.35 | 1.81 | 1.81 | 1.76 | 0.471 | 1.899 | 140.50 | 67.3 |
| 7.4 | -3.28 | -3.28 | -3.24 | 1.75 | 1.75 | 1.71 | 0.465 | 1.867 | 140.00 | 67.0 |
| 7.5 | -3.16 | -3.16 | -3.14 | 1.70 | 1.70 | 1.66 | 0.460 | 1.834 | 139.45 | 66.5 |
| 7.6 | -3.05 | -3.05 | -3.03 | 1.66 | 1.66 | 1.61 | 0.456 | 1.804 | 138.93 | 66.1 |
| 7.7 | -2.95 | -2.95 | -2.93 | 1.63 | 1.63 | 1.56 | 0.453 | 1.775 | 138.54 | 65.6 |
| 7.8 | -2.87 | -2.87 | -2.84 | 1.60 | 1.60 | 1.53 | 0.450 | 1.750 | 138.33 | 65.1 |
| 7.9 | -2.80 | -2.80 | -2.76 | 1.56 | 1.56 | 1.49 | 0.446 | 1.727 | 138.27 | 64.9 |
| 8.0 | -2.73 | -2.73 | -2.68 | 1.52 | 1.52 | 1.44 | 0.438 | 1.704 | 138.20 | 64.8 |
| 8.1 | -2.66 | -2.66 | -2.59 | 1.46 | 1.46 | 1.40 | 0.428 | 1.681 | 137.97 | 64.8 |
| 8.2 | -2.59 | -2.59 | -2.52 | 1.40 | 1.40 | 1.36 | 0.419 | 1.655 | 137.54 | 64.7 |
| 8.3 | -2.50 | -2.50 | -2.45 | 1.35 | 1.35 | 1.31 | 0.411 | 1.628 | 136.97 | 64.6 |
| 8.4 | -2.42 | -2.42 | -2.38 | 1.31 | 1.31 | 1.26 | 0.404 | 1.602 | 136.38 | 64.4 |
| 8.5 | -2.34 | -2.34 | -2.30 | 1.27 | 1.27 | 1.21 | 0.397 | 1.576 | 135.78 | 64.2 |
| 8.6 | -2.27 | -2.27 | -2.21 | 1.24 | 1.24 | 1.16 | 0.392 | 1.551 | 135.15 | 63.9 |
| 8.7 | -2.21 | -2.21 | -2.12 | 1.20 | 1.20 | 1.14 | 0.387 | 1.525 | 134.51 | 63.6 |
| 8.8 | -2.14 | -2.14 | -2.04 | 1.17 | 1.17 | 1.12 | 0.383 | 1.502 | 133.96 | 63.2 |
| 8.9 | -2.08 | -2.08 | -1.98 | 1.13 | 1.13 | 1.10 | 0.378 | 1.480 | 133.53 | 63.0 |
| 9.0 | -2.02 | -2.02 | -1.93 | 1.09 | 1.09 | 1.08 | 0.372 | 1.459 | 133.09 | 62.9 |
| 9.1 | -1.96 | -1.96 | -1.87 | 1.05 | 1.05 | 1.04 | 0.364 | 1.437 | 132.49 | 62.9 |
| 9.2 | -1.90 | -1.90 | -1.81 | 1.01 | 1.01 | 1.01 | 0.357 | 1.412 | 131.69 | 62.8 |
| 9.3 | -1.83 | -1.83 | -1.75 | 0.97 | 0.97 | 0.97 | 0.351 | 1.387 | 130.72 | 62.6 |
| 9.4 | -1.76 | -1.76 | -1.68 | 0.94 | 0.94 | 0.94 | 0.347 | 1.361 | 129.68 | 62.2 |
| 9.5 | -1.70 | -1.70 | -1.61 | 0.92 | 0.92 | 0.92 | 0.344 | 1.336 | 128.65 | 61.6 |
| 9.6 | -1.64 | -1.64 | -1.54 | 0.90 | 0.90 | 0.91 | 0.343 | 1.312 | 127.71 | 61.1 |
| 9.7 | -1.58 | -1.58 | -1.48 | 0.87 | 0.87 | 0.90 | 0.342 | 1.290 | 126.80 | 60.5 |
| 9.8 | -1.52 | -1.52 | -1.44 | 0.85 | 0.85 | 0.90 | 0.342 | 1.268 | 125.90 | 59.9 |
| 9.9 | -1.46 | -1.46 | -1.39 | 0.84 | 0.84 | 0.89 | 0.343 | 1.247 | 125.12 | 59.2 |
| 10.0 | -1.41 | -1.41 | -1.36 | 0.82 | 0.82 | 0.89 | 0.343 | 1.228 | 124.49 | 58.6 |
| 10.1 | -1.36 | -1.36 | -1.33 | 0.81 | 0.81 | 0.88 | 0.343 | 1.211 | 123.95 | 58.1 |
| 10.2 | -1.31 | -1.31 | -1.30 | 0.79 | 0.79 | 0.86 | 0.341 | 1.194 | 123.40 | 57.7 |
| 10.5 | -1.19 | -1.19 | -1.20 | 0.76 | 0.76 | 0.78 | 0.334 | 1.142 | 121.55 | 56.7 |
| 11.0 | -1.00 | -1.00 | -0.98 | 0.68 | 0.68 | 0.67 | 0.322 | 1.049 | 116.94 | 54.7 |
| 11.5 | -0.84 | -0.84 | -0.82 | 0.61 | 0.61 | 0.63 | 0.319 | 0.966 | 112.62 | 52.2 |
| 12.0 | -0.68 | -0.68 | -0.68 | 0.57 | 0.57 | 0.54 | 0.317 | 0.883 | 107.41 | 49.6 |
| 12.5 | -0.55 | -0.55 | -0.52 | 0.52 | 0.52 | 0.50 | 0.321 | 0.803 | 101.77 | 46.3 |
| 13.0 | -0.44 | -0.44 | -0.39 | 0.48 | 0.48 | 0.47 | 0.326 | 0.727 | 95.73 | 43.0 |
| 13.5 | -0.32 | -0.32 | -0.29 | 0.44 | 0.44 | 0.44 | 0.336 | 0.653 | 89.30 | 39.2 |
| 14.0 | -0.24 | -0.24 | -0.18 | 0.40 | 0.40 | 0.41 | 0.347 | 0.582 | 82.53 | 35.5 |
| 14.5 | -0.12 | -0.12 | -0.08 | 0.35 | 0.35 | 0.39 | 0.369 | 0.494 | 72.54 | 30.4 |
| 15.0 | 0.01 | 0.01 | 0.04 | 0.35 | 0.35 | 0.39 | 0.443 | 0.414 | 63.01 | 21.5 |
| 15.5 | 0.07 | 0.07 | 0.07 | 0.41 | 0.41 | 0.45 | 0.498 | 0.424 | 66.64 | 17.9 |
| 16.0 | 0.10 | 0.10 | 0.09 | 0.39 | 0.39 | 0.44 | 0.507 | 0.402 | 65.25 | 16.6 |
| 16.5 | 0.15 | 0.15 | 0.12 | 0.38 | 0.38 | 0.40 | 0.525 | 0.368 | 61.58 | 14.7 |
| 17.0 | 0.20 | 0.20 | 0.19 | 0.37 | 0.37 | 0.38 | 0.556 | 0.338 | 58.28 | 12.3 |
| 17.5 | 0.23 | 0.23 | 0.22 | 0.38 | 0.38 | 0.40 | 0.581 | 0.334 | 59.31 | 11.0 |
| 18.0 | 0.25 | 0.25 | 0.25 | 0.36 | 0.36 | 0.37 | 0.589 | 0.311 | 56.69 | 10.1 |
| 18.5 | 0.28 | 0.28 | 0.29 | 0.35 | 0.35 | 0.36 | 0.609 | 0.291 | 54.63 | 8.9 |
| 19.0 | 0.31 | 0.31 | 0.31 | 0.35 | 0.35 | 0.35 | 0.625 | 0.281 | 54.13 | 8.1 |
| 19.5 | 0.34 | 0.34 | 0.34 | 0.34 | 0.34 | 0.36 | 0.641 | 0.269 | 53.09 | 7.3 |
| 20.0 | 0.36 | 0.36 | 0.35 | 0.32 | 0.32 | 0.34 | 0.648 | 0.253 | 51.33 | 6.7 |
| 20.5 | 0.39 | 0.39 | 0.38 | 0.31 | 0.31 | 0.33 | 0.665 | 0.240 | 49.86 | 6.0 |
| 21.0 | 0.41 | 0.41 | 0.40 | 0.32 | 0.32 | 0.33 | 0.681 | 0.237 | 50.36 | 5.5 |
| 21.5 | 0.42 | 0.42 | 0.41 | 0.31 | 0.31 | 0.32 | 0.685 | 0.228 | 49.75 | 5.2 |

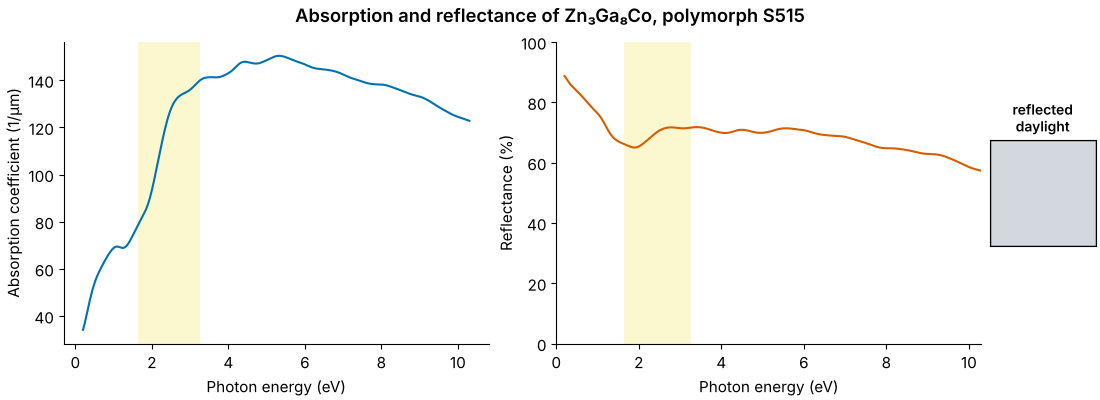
The absorption coefficient of the mean permittivity (left), and the reflectance face on as a mean over polarisations, smoothed by 0.05 eV (middle). Yellow marks the visible range. The square is the colour of reflected daylight.

Reflected daylight has the CIELAB coordinates L* 86, a* -1, b* -3, which is light grey.

#### Energy loss and films

A fast electron loses energy in proportion to −Im(1/ε), which peaks at a plasmon, where ε₁ passes through zero. A peak at which ε₁ stays far from zero comes from transitions between bands, and the main plasmon can lie above the range shown. Local fields, which are left out, move such peaks.

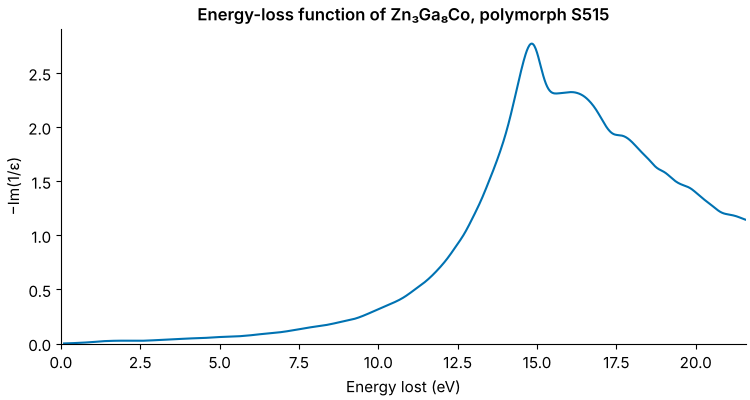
The loss function of the mean permittivity, as fast electrons would see it at small angles, smoothed by 0.1 eV.

| Peak (eV) | −Im(1/ε) | ε₁ there | ε₂ there |
| --- | --- | --- | --- |
| 14.84 | 2.77 | -0.02 | 0.36 |

A free-standing film of thickness d passes the share |(1 − r²) e^(iδ) / (1 − r² e^(2iδ))|² of the light, with r = (√ε − 1)/(√ε + 1) and δ = 2π √ε d/λ. The table gives it in %, for the mean permittivity.

| Wavelength (nm) | 5 nm | 20 nm | 50 nm |
| --- | --- | --- | --- |
| 193 | 59.0 | 8.1 | 0.1 |
| 248 | 46.2 | 4.9 | 0.1 |
| 355 | 34.1 | 3.3 | 0.0 |
| 405 | 29.5 | 2.8 | 0.0 |
| 486 | 23.7 | 2.3 | 0.0 |
| 589 | 24.5 | 3.3 | 0.2 |
| 656 | 28.3 | 4.4 | 0.4 |
| 1064 | 33.8 | 5.9 | 0.7 |
| 1550 | 28.0 | 4.3 | 0.5 |
| 2500 | 23.8 | 3.4 | 0.5 |

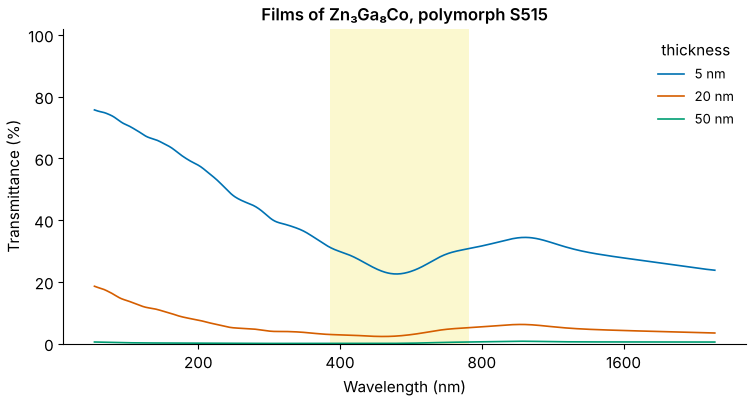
The transmittance of free-standing films of fine grains. Yellow marks the visible range.

#### Error bars

Each value was found again on each mesh alone. Its error bar is their standard deviation. The meshes are close to each other, so that covers only part of the sampling's error, and not the smearing, the functional or the assumed damping.

|  | Value | 6×6×7 | 7×7×8 | 8×8×8 | ± |
| --- | --- | --- | --- | --- | --- |
| Plasma edge along x, where ε₁ first rises through zero (eV) | 14.94 | 14.98 | 14.94 | 14.92 | 0.03 |
| Plasma edge along y, where ε₁ first rises through zero (eV) | 14.94 | 14.98 | 14.94 | 14.92 | 0.03 |
| Plasma edge along z, where ε₁ first rises through zero (eV) | 14.84 | 14.90 | 14.84 | 14.79 | 0.06 |
| Plasma energy of the free electrons, as a root mean square (eV) | 4.16 | 4.26 | 4.13 | 4.09 | 0.09 |
| Least principal plasma energy (eV) | 4.14 | 4.22 | 4.11 | 3.98 | 0.12 |
| Greatest principal plasma energy (eV) | 4.21 | 4.28 | 4.14 | 4.29 | 0.09 |
| Reflectance at 193 nm (%) | 69.3 | 69.6 | 69.2 | 69.1 | 0.2 |
| Reflectance at 450 nm (%) | 71.7 | 71.5 | 71.9 | 71.8 | 0.2 |
| Reflectance at 589 nm (%) | 66.3 | 66.8 | 66.1 | 66.1 | 0.4 |
| Reflectance at 1550 nm (%) | 79.2 | 80.1 | 78.8 | 78.9 | 0.7 |

#### Limits

The filling is smeared by 0.2 eV, which lowers the plasma energy of a band not much wider than that. The error bars don't cover it.

n, k, α, the loss function and the films use the plain mean of ε, which is rough wherever ε₁ has unlike signs along the axes.



Further known sources of error: the limited number of empty bands.

## Fermi surface and conduction of Zn3Ga8Co (S515)

The bands are VASP's, in r²SCAN, with a Hubbard U where the polymorph has one.

The values are those of state another ordering of S515 (I4/mcm), which stands for the polymorph.

The cell, in Å, is the one relaxed in r²SCAN+rVV10, with 24 atoms. Tensors are in its Cartesian frame.

```
   -4.2183     4.2183     5.5783
    4.2183    -4.2183     5.5783
    4.2183     4.2183    -5.5783
```

The density was found in r²SCAN without spin polarisation or U, in VASP, with plane waves to 500 eV on a 6×6×6 mesh. The levels were then calculated on a 12×12×12 mesh, at 163 distinct points, and BoltzTraP2's Fourier series carried them to a 75×75×81 one. These are the levels of the 8 bands that come nearest to the Fermi level, in eV from VASP's value of it, at the 120 points where one is nearest.

| k | Band 153 | Band 154 | Band 155 | Band 156 | Band 157 | Band 158 | Band 159 | Band 160 |
| --- | --- | --- | --- | --- | --- | --- | --- | --- |
| (−0.083, 0.417, 0.083) | −1.045 | −0.784 | −0.703 | −0.660 | 0.000 | 0.285 | 0.561 | 0.593 |
| (0.417, 0.25, 0.167) | −0.949 | −0.819 | −0.760 | −0.418 | −0.389 | 0.000 | 0.217 | 0.543 |
| (−0.167, −0.167, 0.083) | −0.449 | −0.260 | −0.018 | −0.001 | 0.196 | 0.334 | 0.555 | 0.744 |
| (0.333, 0.333, 0.167) | −1.213 | −0.806 | −0.736 | −0.415 | −0.327 | 0.001 | 0.061 | 0.224 |
| (−0.333, −0.333, 0.083) | −0.912 | −0.865 | −0.691 | −0.588 | −0.439 | −0.345 | 0.002 | 0.930 |
| (−0.333, −0.333, 0.333) | −0.968 | −0.968 | −0.310 | −0.310 | 0.003 | 0.021 | 0.021 | 0.420 |
| (−0.167, −0.167, 0.167) | −0.229 | −0.229 | 0.005 | 0.086 | 0.212 | 0.400 | 0.646 | 0.646 |
| (−0.333, 0.25, 0) | −0.980 | −0.507 | −0.082 | 0.007 | 0.091 | 0.491 | 0.774 | 0.840 |
| (−0.25, −0.417, 0.25) | −0.959 | −0.712 | −0.653 | −0.652 | −0.425 | −0.007 | 0.124 | 0.711 |
| (0.167, 0, 0) | −0.639 | 0.008 | 0.138 | 0.193 | 0.293 | 0.606 | 0.665 | 0.901 |
| (−0.25, 0.25, 0.083) | −1.007 | −0.247 | −0.202 | −0.148 | −0.009 | 0.354 | 0.798 | 0.827 |
| (0.5, 0.417, 0) | −0.918 | −0.855 | −0.509 | −0.275 | −0.185 | −0.010 | 0.388 | 0.615 |
| (−0.333, 0.167, 0.083) | −0.899 | −0.435 | −0.187 | −0.011 | 0.235 | 0.560 | 0.610 | 0.733 |
| (0.167, 0.083, 0) | −0.627 | −0.286 | −0.012 | 0.159 | 0.179 | 0.517 | 0.538 | 0.793 |
| (0.5, 0.167, 0.083) | −0.853 | −0.697 | −0.652 | −0.390 | −0.378 | 0.013 | 0.548 | 0.894 |
| (−0.25, −0.417, 0.083) | −0.952 | −0.894 | −0.741 | −0.615 | −0.381 | −0.014 | 0.174 | 0.884 |
| (0.167, 0.167, 0.167) | −0.905 | −0.870 | −0.615 | −0.331 | −0.150 | 0.014 | 0.308 | 0.807 |
| (−0.333, 0.333, 0) | −0.950 | −0.644 | −0.016 | 0.056 | 0.172 | 0.671 | 0.742 | 0.759 |
| (−0.333, −0.417, 0.083) | −0.937 | −0.847 | −0.791 | −0.561 | −0.505 | −0.286 | 0.016 | 1.056 |
| (−0.25, 0.083, 0) | −0.852 | −0.257 | −0.077 | 0.018 | 0.228 | 0.368 | 0.526 | 0.742 |
| (−0.333, 0.5, 0.083) | −0.918 | −0.878 | −0.706 | −0.647 | −0.347 | 0.019 | 0.206 | 0.795 |
| (−0.417, 0.25, 0.083) | −0.929 | −0.722 | −0.124 | −0.020 | 0.053 | 0.408 | 0.512 | 0.626 |
| (0.5, 0.333, 0.083) | −0.937 | −0.867 | −0.385 | −0.068 | −0.026 | 0.020 | 0.428 | 0.517 |
| (−0.083, 0.167, 0.083) | −0.823 | −0.056 | −0.021 | 0.149 | 0.293 | 0.409 | 0.604 | 0.617 |
| (0.417, 0.417, 0.083) | −1.049 | −0.858 | −0.558 | −0.295 | −0.110 | 0.021 | 0.351 | 0.412 |
| (−0.417, 0.083, 0) | −0.938 | −0.849 | −0.544 | −0.420 | 0.023 | 0.260 | 0.458 | 0.765 |
| (0.5, 0.25, 0.083) | −0.915 | −0.856 | −0.427 | −0.214 | −0.131 | −0.027 | 0.400 | 0.741 |
| (−0.083, 0.083, 0) | −0.149 | −0.028 | 0.382 | 0.384 | 0.643 | 0.664 | 0.826 | 0.853 |
| (−0.417, −0.417, 0.25) | −0.961 | −0.911 | −0.779 | −0.745 | −0.402 | −0.276 | −0.028 | 0.625 |
| (−0.417, −0.417, 0.417) | −0.960 | −0.939 | −0.439 | −0.439 | −0.254 | −0.254 | −0.029 | 0.353 |
| (−0.167, −0.25, 0.167) | −0.538 | −0.385 | −0.194 | −0.060 | −0.031 | 0.355 | 0.515 | 0.534 |
| (−0.417, 0.333, 0) | −0.904 | −0.746 | −0.159 | −0.110 | 0.034 | 0.297 | 0.497 | 0.666 |
| (−0.25, −0.333, 0.167) | −0.891 | −0.680 | −0.629 | −0.446 | −0.272 | 0.034 | 0.210 | 0.535 |
| (0.5, 0.5, 0.5) | −0.867 | −0.590 | −0.590 | −0.324 | −0.324 | −0.220 | −0.128 | 0.034 |
| (−0.25, −0.25, 0.083) | −0.734 | −0.577 | −0.546 | −0.442 | −0.035 | 0.043 | 0.364 | 0.371 |
| (0.5, 0.333, 0) | −0.937 | −0.818 | −0.437 | −0.333 | −0.129 | −0.036 | 0.304 | 0.487 |
| (0.5, 0.083, 0) | −0.977 | −0.784 | −0.698 | −0.637 | 0.037 | 0.204 | 0.627 | 0.771 |
| (−0.417, 0.417, 0.417) | −0.992 | −0.790 | −0.763 | −0.595 | −0.483 | −0.282 | 0.037 | 0.340 |
| (0.5, 0.5, 0.417) | −0.894 | −0.876 | −0.681 | −0.650 | −0.334 | −0.038 | 0.056 | 0.111 |
| (−0.167, −0.417, 0.083) | −1.005 | −0.947 | −0.750 | −0.480 | −0.039 | 0.178 | 0.308 | 0.799 |
| (−0.333, 0.5, 0.333) | −0.918 | −0.824 | −0.767 | −0.642 | −0.530 | −0.323 | 0.041 | 0.545 |
| (−0.25, 0.25, 0.25) | −0.848 | −0.784 | −0.743 | −0.301 | −0.099 | −0.042 | 0.190 | 0.675 |
| (−0.083, 0.333, 0.083) | −0.895 | −0.794 | −0.539 | −0.429 | 0.045 | 0.390 | 0.496 | 0.512 |
| (−0.167, 0.5, 0.167) | −1.046 | −0.921 | −0.805 | −0.581 | −0.069 | 0.045 | 0.110 | 0.965 |
| (−0.25, −0.25, 0.25) | −0.658 | −0.629 | −0.263 | −0.263 | 0.045 | 0.387 | 0.387 | 0.442 |
| (−0.083, −0.25, 0.083) | −0.607 | −0.554 | −0.048 | −0.047 | 0.294 | 0.492 | 0.503 | 0.621 |
| (−0.417, 0.5, 0.417) | −0.872 | −0.696 | −0.558 | −0.538 | −0.436 | −0.366 | 0.047 | 0.324 |
| (0.417, 0.25, 0) | −0.901 | −0.818 | −0.723 | −0.612 | −0.555 | −0.048 | 0.292 | 0.736 |
| (−0.333, 0.333, 0.25) | −0.980 | −0.842 | −0.812 | −0.597 | −0.459 | −0.050 | 0.347 | 0.836 |
| (0.417, 0.083, 0.083) | −0.846 | −0.846 | −0.667 | −0.666 | −0.051 | −0.051 | 0.787 | 0.787 |
| (−0.417, 0.167, 0.083) | −0.936 | −0.623 | −0.292 | −0.182 | −0.051 | 0.342 | 0.405 | 0.740 |
| (−0.25, 0.167, 0) | −0.851 | −0.286 | −0.196 | 0.052 | 0.299 | 0.473 | 0.783 | 0.834 |
| (−0.417, 0.5, 0.167) | −1.036 | −0.923 | −0.816 | −0.754 | −0.505 | −0.052 | 0.341 | 1.169 |
| (0.083, 0.083, 0.083) | −0.624 | −0.362 | −0.056 | 0.067 | 0.429 | 0.529 | 0.570 | 0.795 |
| (−0.333, 0.333, 0.083) | −0.921 | −0.544 | −0.280 | −0.226 | −0.056 | 0.403 | 0.621 | 0.876 |
| (−0.167, 0.167, 0) | −0.723 | −0.353 | −0.058 | 0.127 | 0.577 | 0.653 | 0.687 | 0.863 |
| (0.417, 0, 0) | −1.024 | −0.901 | −0.612 | −0.455 | 0.060 | 0.272 | 0.566 | 0.653 |
| (0.25, 0.167, 0) | −0.821 | −0.684 | −0.475 | −0.232 | −0.062 | 0.281 | 0.399 | 0.531 |
| (−0.417, −0.417, 0.167) | −0.941 | −0.928 | −0.837 | −0.782 | −0.348 | −0.248 | −0.062 | 1.159 |
| (−0.333, −0.417, 0.167) | −0.941 | −0.926 | −0.732 | −0.625 | −0.511 | −0.352 | 0.065 | 0.779 |
| (−0.417, 0.5, 0.333) | −0.978 | −0.879 | −0.797 | −0.674 | −0.396 | −0.266 | 0.065 | 0.551 |
| (−0.167, 0.167, 0.083) | −0.826 | −0.108 | −0.066 | 0.086 | 0.277 | 0.296 | 0.798 | 0.802 |
| (−0.417, 0.5, 0.25) | −1.038 | −0.939 | −0.836 | −0.805 | −0.449 | −0.066 | 0.159 | 0.883 |
| (0.25, 0, 0) | −0.803 | −0.467 | −0.114 | −0.068 | 0.299 | 0.428 | 0.453 | 0.778 |
| (−0.25, −0.333, 0.083) | −0.979 | −0.823 | −0.705 | −0.470 | −0.206 | −0.068 | 0.141 | 0.605 |
| (−0.25, 0.5, 0.25) | −0.967 | −0.914 | −0.771 | −0.600 | −0.540 | −0.166 | 0.068 | 0.754 |
| (−0.417, 0.25, 0) | −0.900 | −0.683 | −0.316 | −0.245 | −0.070 | 0.296 | 0.481 | 0.740 |
| (0.25, 0.25, 0) | −0.860 | −0.765 | −0.750 | −0.444 | −0.171 | −0.071 | 0.235 | 0.715 |
| (0.5, 0.5, 0) | −0.868 | −0.849 | −0.807 | −0.316 | −0.209 | 0.071 | 0.478 | 0.579 |
| (−0.083, 0.5, 0.083) | −1.012 | −0.878 | −0.754 | −0.587 | 0.071 | 0.135 | 0.576 | 0.757 |
| (0.083, 0.083, 0) | −0.279 | −0.073 | 0.273 | 0.325 | 0.457 | 0.561 | 0.680 | 0.924 |
| (−0.167, 0.25, 0.083) | −0.857 | −0.293 | −0.216 | −0.123 | 0.073 | 0.193 | 0.584 | 0.726 |
| (−0.083, −0.167, 0.083) | −0.262 | −0.073 | 0.193 | 0.248 | 0.293 | 0.574 | 0.662 | 0.751 |
| (−0.25, 0.25, 0.167) | −0.846 | −0.539 | −0.504 | −0.257 | −0.074 | 0.341 | 0.396 | 0.586 |
| (−0.333, 0.417, 0.333) | −0.972 | −0.925 | −0.681 | −0.639 | −0.510 | −0.430 | 0.075 | 0.611 |
| (−0.167, −0.417, 0.167) | −1.018 | −0.845 | −0.677 | −0.416 | −0.077 | 0.094 | 0.151 | 0.873 |
| (−0.167, −0.333, 0.083) | −1.015 | −0.806 | −0.565 | −0.284 | 0.078 | 0.171 | 0.282 | 0.689 |
| (−0.083, −0.417, 0.083) | −1.014 | −0.996 | −0.599 | −0.384 | 0.080 | 0.216 | 0.540 | 0.746 |
| (−0.167, −0.333, 0.167) | −0.944 | −0.589 | −0.416 | −0.268 | −0.080 | 0.247 | 0.336 | 0.558 |
| (0.25, 0.167, 0.083) | −0.919 | −0.801 | −0.652 | −0.414 | −0.210 | −0.081 | 0.443 | 0.802 |
| (−0.167, 0.333, 0.083) | −0.913 | −0.573 | −0.486 | −0.350 | −0.081 | 0.276 | 0.437 | 0.633 |
| (−0.333, −0.333, 0.25) | −0.889 | −0.853 | −0.600 | −0.482 | −0.295 | −0.082 | 0.251 | 0.379 |
| (−0.333, 0.167, 0) | −1.005 | −0.320 | −0.209 | −0.179 | −0.085 | 0.287 | 0.576 | 0.831 |
| (−0.417, −0.417, 0.333) | −0.936 | −0.735 | −0.677 | −0.585 | −0.530 | −0.262 | 0.085 | 0.407 |
| (−0.167, 0.167, 0.167) | −0.804 | −0.349 | −0.158 | 0.086 | 0.105 | 0.402 | 0.424 | 0.477 |
| (0.25, 0.25, 0.25) | −1.247 | −1.247 | −0.682 | −0.682 | −0.147 | −0.147 | 0.087 | 0.087 |
| (−0.25, 0.5, 0.083) | −1.007 | −0.783 | −0.741 | −0.605 | −0.452 | 0.089 | 0.318 | 0.845 |
| (−0.417, −0.417, 0.083) | −0.960 | −0.867 | −0.746 | −0.661 | −0.496 | −0.217 | 0.090 | 0.925 |
| (−0.167, 0.333, 0.167) | −0.847 | −0.830 | −0.689 | −0.581 | −0.090 | 0.203 | 0.348 | 0.694 |
| (−0.167, 0.083, 0) | −0.619 | −0.114 | 0.091 | 0.278 | 0.418 | 0.617 | 0.652 | 0.883 |
| (−0.417, 0.417, 0.083) | −0.861 | −0.766 | −0.473 | −0.282 | −0.261 | 0.091 | 0.427 | 0.844 |
| (−0.167, 0.417, 0.167) | −1.050 | −0.814 | −0.792 | −0.722 | −0.115 | 0.091 | 0.236 | 0.862 |
| (−0.333, −0.333, 0.167) | −0.990 | −0.787 | −0.687 | −0.660 | −0.423 | −0.181 | 0.091 | 0.480 |
| (0.167, 0.167, 0.083) | −0.787 | −0.617 | −0.460 | −0.307 | 0.092 | 0.304 | 0.422 | 0.498 |
| (−0.25, −0.25, 0.167) | −0.575 | −0.463 | −0.419 | −0.356 | −0.093 | 0.118 | 0.399 | 0.539 |
| (0.333, 0.333, 0) | −0.973 | −0.746 | −0.662 | −0.579 | −0.552 | −0.464 | 0.095 | 0.779 |
| (0.25, 0.083, 0) | −0.878 | −0.594 | −0.225 | −0.096 | 0.172 | 0.276 | 0.497 | 0.724 |
| (0.333, 0.083, 0.083) | −0.961 | −0.823 | −0.604 | −0.476 | −0.151 | 0.096 | 0.632 | 0.835 |
| (0.417, 0.083, 0) | −0.950 | −0.893 | −0.703 | −0.516 | 0.097 | 0.156 | 0.676 | 0.768 |
| (−0.25, 0.417, 0.167) | −1.018 | −0.814 | −0.776 | −0.601 | −0.327 | −0.098 | 0.299 | 0.894 |
| (−0.333, −0.417, 0.25) | −0.963 | −0.865 | −0.718 | −0.691 | −0.494 | −0.235 | 0.099 | 0.532 |
| (0.333, 0.167, 0) | −0.979 | −0.869 | −0.655 | −0.389 | −0.158 | 0.100 | 0.477 | 0.715 |
| (−0.417, 0.417, 0) | −0.898 | −0.796 | −0.208 | −0.114 | −0.102 | 0.110 | 0.557 | 0.601 |
| (0.417, 0.417, 0) | −0.909 | −0.778 | −0.586 | −0.490 | −0.366 | −0.103 | 0.264 | 0.459 |
| (0.333, 0.333, 0.083) | −0.966 | −0.810 | −0.754 | −0.526 | −0.396 | −0.365 | 0.105 | 0.628 |
| (−0.167, −0.25, 0.083) | −0.618 | −0.551 | −0.331 | −0.123 | 0.107 | 0.261 | 0.346 | 0.669 |
| (−0.417, 0.5, 0.083) | −0.934 | −0.790 | −0.700 | −0.515 | −0.471 | −0.109 | 0.515 | 0.664 |
| (−0.417, 0.417, 0.25) | −1.071 | −0.902 | −0.842 | −0.751 | −0.608 | 0.110 | 0.572 | 0.664 |
| (0.417, 0.333, 0.083) | −0.972 | −0.817 | −0.554 | −0.341 | −0.283 | −0.111 | 0.230 | 0.442 |
| (−0.167, 0.25, 0.167) | −0.813 | −0.565 | −0.537 | −0.245 | 0.112 | 0.304 | 0.351 | 0.472 |
| (−0.333, 0.333, 0.333) | −1.017 | −0.929 | −0.725 | −0.503 | −0.483 | −0.428 | 0.112 | 0.705 |
| (0.167, 0.083, 0.083) | −0.809 | −0.343 | −0.226 | −0.124 | 0.113 | 0.358 | 0.537 | 0.731 |
| (−0.083, −0.083, 0.083) | 0.115 | 0.293 | 0.293 | 0.363 | 0.645 | 0.645 | 0.663 | 0.849 |
| (−0.333, 0.083, 0) | −0.989 | −0.541 | −0.307 | −0.195 | 0.116 | 0.264 | 0.371 | 0.755 |
| (0.25, 0.25, 0.167) | −1.164 | −1.000 | −0.705 | −0.652 | −0.533 | −0.159 | 0.116 | 0.637 |
| (0.5, 0.5, 0.333) | −0.980 | −0.937 | −0.923 | −0.769 | −0.310 | −0.116 | 0.376 | 0.391 |
| (0.083, 0, 0) | −0.118 | 0.268 | 0.442 | 0.490 | 0.494 | 0.635 | 0.816 | 0.908 |
| (−0.25, 0.333, 0.167) | −0.855 | −0.812 | −0.705 | −0.420 | −0.258 | 0.122 | 0.378 | 0.732 |
| (0.333, 0, 0) | −0.935 | −0.886 | −0.382 | −0.233 | 0.123 | 0.389 | 0.503 | 0.558 |
| (0, 0, 0) | 0.125 | 0.349 | 0.651 | 0.651 | 0.659 | 0.659 | 0.905 | 0.905 |

For the density VASP printed:

```
       N       E                     dE             d eps       ncg     rms          rms(c)
DAV:   1    -0.280042453946E+03   -0.28004E+03   -0.39091E+01 20010   0.104E+02    0.304E+01
DAV:   2    -0.350583866923E+03   -0.70541E+02   -0.17262E+02 19240   0.393E+02    0.857E+01
DAV:   3    -0.266497567353E+03    0.84086E+02   -0.41184E+01 20810   0.749E+01    0.756E+00
DAV:   4    -0.266720176870E+03   -0.22261E+00   -0.72199E+00 20170   0.118E+01    0.733E+00
DAV:   5    -0.266581707923E+03    0.13847E+00   -0.10639E+00 22520   0.583E+00    0.833E+00
DAV:   6    -0.266275701826E+03    0.30601E+00   -0.52769E-01 22120   0.105E+01    0.880E+00
DAV:   7    -0.266285495927E+03   -0.97941E-02   -0.18818E-01 20520   0.130E+00    0.113E+01
DAV:   8    -0.266145999082E+03    0.13950E+00   -0.66515E-02 21770   0.221E+00    0.179E+01
DAV:   9    -0.265271640377E+03    0.87436E+00   -0.23002E+00 21020   0.289E+00    0.198E+01
DAV:  10    -0.265298841199E+03   -0.27201E-01   -0.27103E-01 22350   0.330E+00    0.196E+01
DAV:  11    -0.263881347922E+03    0.14175E+01   -0.29949E+00 21700   0.326E+00    0.268E+01
DAV:  12    -0.264786931613E+03   -0.90558E+00   -0.58947E-01 18480   0.247E+00    0.218E+01
DAV:  13    -0.265843543324E+03   -0.10566E+01   -0.25393E+00 22400   0.304E+00    0.196E+01
DAV:  14    -0.265898726111E+03   -0.55183E-01   -0.33608E-01 18540   0.167E+00    0.202E+01
DAV:  15    -0.266049554319E+03   -0.15083E+00   -0.31476E-01 21650   0.201E+00    0.185E+01
DAV:  16    -0.266104885861E+03   -0.55332E-01   -0.26159E-01 21620   0.267E+00    0.182E+01
DAV:  17    -0.266127220113E+03   -0.22334E-01   -0.21595E-01 22190   0.188E+00    0.114E+01
DAV:  18    -0.266147188571E+03   -0.19968E-01   -0.33710E-01 21700   0.117E+00    0.958E+00
DAV:  19    -0.266160032130E+03   -0.12844E-01   -0.11101E-01 17610   0.938E-01    0.133E+01
DAV:  20    -0.266165063490E+03   -0.50314E-02   -0.46795E-02 16540   0.692E-01    0.152E+01
DAV:  21    -0.266164253010E+03    0.81048E-03   -0.14994E-02 12380   0.387E-01    0.161E+01
DAV:  22    -0.266163894737E+03    0.35827E-03   -0.52679E-03 14060   0.226E-01    0.169E+01
DAV:  23    -0.266164955928E+03   -0.10612E-02   -0.25810E-03 12150   0.138E-01    0.169E+01
DAV:  24    -0.266158389549E+03    0.65664E-02   -0.17535E-03 13800   0.260E-01    0.181E+01
DAV:  25    -0.266158602728E+03   -0.21318E-03   -0.59709E-04 11700   0.160E-01    0.180E+01
DAV:  26    -0.266158308248E+03    0.29448E-03   -0.37509E-04 11110   0.107E-01    0.180E+01
DAV:  27    -0.266155371292E+03    0.29370E-02   -0.20458E-03 13750   0.229E-01    0.182E+01
DAV:  28    -0.266156455146E+03   -0.10839E-02   -0.11742E-03 15000   0.274E-01    0.167E+01
DAV:  29    -0.266158841102E+03   -0.23860E-02   -0.15800E-03 17740   0.387E-01    0.149E+01
DAV:  30    -0.266148936714E+03    0.99044E-02   -0.65624E-03 18330   0.323E-01    0.158E+01
DAV:  31    -0.266145351895E+03    0.35848E-02   -0.60709E-03 15230   0.260E-01    0.163E+01
DAV:  32    -0.266144821094E+03    0.53080E-03   -0.37816E-03 15280   0.431E-01    0.165E+01
DAV:  33    -0.266141398366E+03    0.34227E-02   -0.60229E-03 18570   0.309E-01    0.170E+01
DAV:  34    -0.266141449590E+03   -0.51224E-04   -0.18330E-03 14300   0.239E-01    0.162E+01
DAV:  35    -0.266142948044E+03   -0.14985E-02   -0.25676E-04 11080   0.150E-01    0.147E+01
DAV:  36    -0.266159836855E+03   -0.16889E-01   -0.35129E-02 18470   0.372E-01    0.112E+01
DAV:  37    -0.266163626603E+03   -0.37897E-02   -0.15429E-02 15090   0.391E-01    0.808E+00
DAV:  38    -0.266162011585E+03    0.16150E-02   -0.11203E-02 17970   0.318E-01    0.644E+00
DAV:  39    -0.266158786399E+03    0.32252E-02   -0.35652E-03 15790   0.220E-01    0.446E+00
DAV:  40    -0.266156897965E+03    0.18884E-02   -0.10703E-03 15160   0.186E-01    0.305E+00
DAV:  41    -0.266154825814E+03    0.20722E-02   -0.42867E-04 12520   0.139E-01    0.152E+00
DAV:  42    -0.266154386859E+03    0.43895E-03   -0.48217E-04 12150   0.125E-01    0.686E-01
DAV:  43    -0.266154221542E+03    0.16532E-03   -0.20116E-04  9910   0.140E-01    0.313E-01
DAV:  44    -0.266153909793E+03    0.31175E-03   -0.14428E-04  9490   0.129E-01    0.452E-02
DAV:  45    -0.266153811308E+03    0.98485E-04   -0.99786E-05  8040   0.134E-01    0.137E-01
DAV:  46    -0.266153820104E+03   -0.87954E-05   -0.48810E-05  7980   0.114E-01    0.104E-01
DAV:  47    -0.266153695743E+03    0.12436E-03   -0.43023E-05  7570   0.953E-02    0.141E-01
DAV:  48    -0.266153687993E+03    0.77494E-05   -0.28482E-05  7820   0.824E-02    0.101E-01
DAV:  49    -0.266153786927E+03   -0.98934E-04   -0.26000E-05  7510   0.793E-02    0.205E-02
DAV:  50    -0.266153776094E+03    0.10833E-04   -0.20198E-05  7670   0.694E-02    0.538E-02
DAV:  51    -0.266153789390E+03   -0.13296E-04   -0.18741E-05  7320   0.636E-02    0.466E-02
DAV:  52    -0.266153801889E+03   -0.12499E-04   -0.17630E-05  7500   0.600E-02    0.420E-02
DAV:  53    -0.266153824996E+03   -0.23106E-04   -0.15123E-05  7250   0.574E-02    0.228E-02
DAV:  54    -0.266153831210E+03   -0.62141E-05   -0.12865E-05  7360   0.556E-02    0.244E-02
DAV:  55    -0.266153835748E+03   -0.45381E-05   -0.12934E-05  7080   0.471E-02
   1 F= -.26615384E+03 E0= -.26613736E+03  d E =-.329589E-01
```

### The Fermi surface

Counting the electrons on the fine mesh at 300 K puts the Fermi level +5 meV from VASP's. The sheets are:

| Band | Share of the zone filled | States per eV and cell | Speed (10⁶ m/s) | Width (eV) |
| --- | --- | --- | --- | --- |
| 153 | 0.998 | 0.0453 | 0.78 | 1.37 |
| 154 | 0.983 | 0.165 | 0.87 | 1.60 |
| 155 | 0.954 | 0.466 | 0.54 | 1.57 |
| 156 | 0.910 | 0.845 | 0.54 | 1.49 |
| 157 | 0.728 | 2.03 | 0.57 | 1.27 |
| 158 | 0.406 | 2.01 | 0.71 | 1.22 |
| 159 | 0.022 | 0.877 | 0.38 | 1.03 |

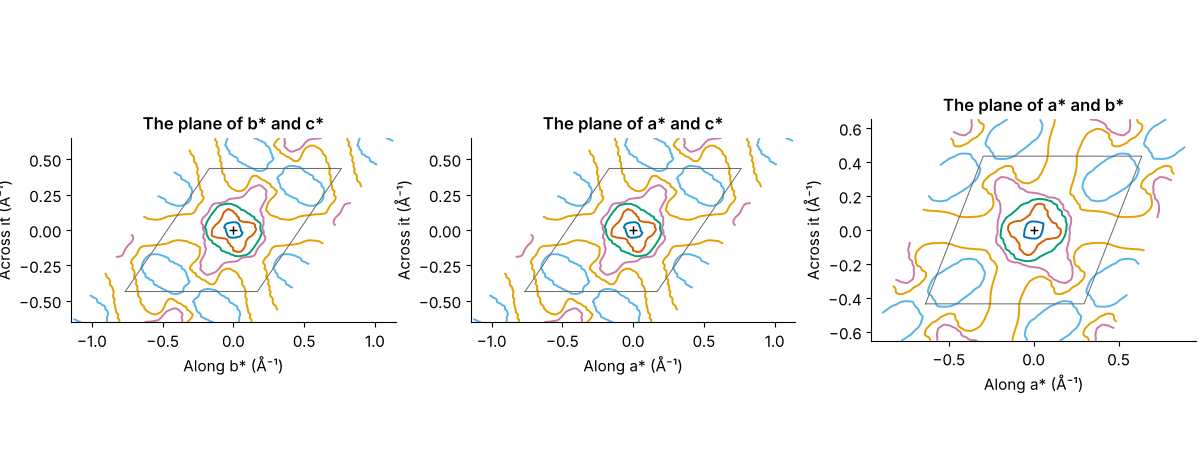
The Fermi surface of Zn3Ga8Co (S515), cut by three planes through Γ, which the cross marks. The grey outline is one cell of the reciprocal lattice, whose a*, b* and c* lie along the Cartesian directions (0.00, 0.80, 0.60), (0.80, 0.00, 0.60) and (0.71, 0.71, 0.00). Colours tell the bands apart.

### Conduction

With one time τ between collisions, σ/τ = e² ∑ vv (−∂f/∂E) over a unit volume. At 300 K, in 10¹⁹ S/(m s), it is:

```
   32.184    -0.002    -0.001
   -0.002    32.184    -0.001
   -0.001    -0.001    29.317
```

Each principal value gives a plasma energy ħ√(σ/τε₀). With one free path λ instead, σ/λ is the same sum with each term over its speed. In 10¹⁴ S/m² it is:

```
    4.903     0.000     0.000
    0.000     4.903     0.000
    0.000     0.000     4.648
```

7 bands cross the Fermi level, with 0.27 states per eV and atom and a root mean square speed of 0.60×10⁶ m/s. The unscreened plasma energies along the principal axes are 3.8, 4.0 and 4.0 eV. The product of the resistivity and the free path is 21×10⁻¹⁶ Ω m², the inverse of the mean σ/λ, which is for grains side by side.

| T (K) | Fermi level (meV) | States per eV and atom | σ/τ (S/(m s)) | σ/τ on the coarser mesh | S (μV/K) | S on the coarser mesh |
| --- | --- | --- | --- | --- | --- | --- |
| 300 | +5 | 0.269 | 3.12×10²⁰ | 2.32×10²⁰ | +8.0 | +10.5 |
| 600 | +4 | 0.280 | 3.16×10²⁰ | 2.37×10²⁰ | +13.9 | +16.2 |
| 900 | +4 | 0.288 | 3.19×10²⁰ | 2.41×10²⁰ | +16.6 | +18.2 |

### Limits

Two bands touch within 0.1 eV of the Fermi level. The Fourier series rounds that crossing, which tends to make the density of states too high and the speeds too low. A mesh twice as coarse, on the same density, changes the mean σ/τ by 26%, and a Fourier series smooths the places where bands cross. Spin–orbit coupling is left out. The time between collisions wasn't calculated, since that needs the coupling to phonons, so no resistivity is predicted. One time for all carriers often gives a metal's Seebeck coefficient the wrong sign.

## Molecular dynamics of Zn3Ga8Co, polymorph S515

Classical molecular dynamics in a learned interatomic potential, by velocity Verlet with stochastic rescaling of the velocities and of the cell, which sample the constant-temperature, constant-pressure ensemble. It asks whether the structure survives heat, where it melts, and how its atoms move. The nuclei are classical, which overstates the heat capacity and the expansion of light or stiffly bound atoms near room temperature, and understates their motion. The potential has no explicit electrons. The runs last tens of picoseconds in small boxes, so surviving them shows that nothing happens quickly, and says nothing of slow decomposition.

### The box

Relaxed again in the learned potential, the cell has 24 atoms, with a = 8.228, b = 8.228 and c = 8.228 Å, α = 117.3°, β = 117.3° and γ = 94.8°. Its volume is 17.021 Å³ per atom, 2.9% more than in r²SCAN+rVV10. This is the smallest cell with its shortest edges, and all directions below refer to it.

| Atom | Element | x | y | z |
| --- | --- | --- | --- | --- |
| 1 | Co | 0.2500 | 0.2500 | 0.0000 |
| 2 | Co | 0.7500 | 0.7500 | 0.0000 |
| 3 | Zn | 0.8229 | 0.6771 | 0.5000 |
| 4 | Zn | 0.1771 | 0.3229 | 0.5000 |
| 5 | Zn | 0.3229 | 0.8229 | 0.1458 |
| 6 | Zn | 0.6771 | 0.1771 | 0.8542 |
| 7 | Zn | 0.7500 | 0.2500 | 0.5000 |
| 8 | Zn | 0.2500 | 0.7500 | 0.5000 |
| 9 | Ga | 0.4031 | 0.6848 | 0.8274 |
| 10 | Ga | 0.5758 | 0.4031 | 0.7184 |
| 11 | Ga | 0.9031 | 0.0758 | 0.7184 |
| 12 | Ga | 0.1848 | 0.9031 | 0.8274 |
| 13 | Ga | 0.5969 | 0.3152 | 0.1726 |
| 14 | Ga | 0.4242 | 0.5969 | 0.2816 |
| 15 | Ga | 0.0969 | 0.9242 | 0.2816 |
| 16 | Ga | 0.8152 | 0.0969 | 0.1726 |
| 17 | Ga | 0.3574 | 0.1848 | 0.2816 |
| 18 | Ga | 0.6848 | 0.8574 | 0.2816 |
| 19 | Ga | 0.3152 | 0.1426 | 0.7184 |
| 20 | Ga | 0.6426 | 0.8152 | 0.7184 |
| 21 | Ga | 0.0758 | 0.3574 | 0.1726 |
| 22 | Ga | 0.8574 | 0.5758 | 0.1726 |
| 23 | Ga | 0.1426 | 0.4242 | 0.8274 |
| 24 | Ga | 0.9242 | 0.6426 | 0.8274 |

It was repeated 2×2×3 times, which gives 288 atoms and a box 13.6 Å wide at its narrowest. The time step was 3 fs, set by the lightest atom.

### Heating until it flows

Three independent runs began at 100 K and were heated at 20 K/ps at zero pressure, with the cell free to change size and shape. The first run's table has every element. Each row is a mean over 2 ps. An element's order is the projection of its 20 strongest Bragg amplitudes on those of the crystal at rest, Re Σ F(hkl) F₀(hkl)* / Σ |F₀(hkl)|². Vibration lowers it gently, and melting takes it to 0. Its move is the mean squared shift, in Å², of its atoms' mean positions since two rows before. The order counts as lost from where its mean over the atoms stays under 0.25, which sliding layers or turning groups can bring about too. The box flows from where every element's move stays over 1.5 Å².

| T (K) | Enthalpy (meV/atom) | V (Å³/atom) | Co order | Zn order | Ga order | Mean order | Co move | Zn move | Ga move |
| --- | --- | --- | --- | --- | --- | --- | --- | --- | --- |
| 120 | 0.0 | 17.122 | 1.00 | 0.98 | 0.97 | 0.97 | 0.00 | 0.00 | 0.00 |
| 160 | 9.3 | 17.172 | 1.00 | 0.97 | 0.94 | 0.95 | 0.00 | 0.00 | 0.00 |
| 199 | 21.2 | 17.205 | 0.99 | 0.96 | 0.93 | 0.94 | 0.00 | 0.00 | 0.00 |
| 239 | 32.3 | 17.228 | 0.99 | 0.95 | 0.91 | 0.92 | 0.00 | 0.00 | 0.00 |
| 279 | 43.9 | 17.272 | 0.99 | 0.94 | 0.89 | 0.91 | 0.00 | 0.00 | 0.00 |
| 319 | 54.0 | 17.361 | 0.99 | 0.94 | 0.88 | 0.91 | 0.00 | 0.00 | 0.00 |
| 358 | 67.4 | 17.402 | 0.99 | 0.93 | 0.88 | 0.90 | 0.00 | 0.01 | 0.00 |
| 398 | 70.5 | 17.413 | 0.99 | 0.92 | 0.87 | 0.89 | 0.00 | 0.00 | 0.00 |
| 438 | 86.4 | 17.473 | 0.99 | 0.90 | 0.84 | 0.87 | 0.00 | 0.01 | 0.00 |
| 478 | 98.1 | 17.446 | 0.99 | 0.89 | 0.82 | 0.85 | 0.00 | 0.01 | 0.00 |
| 518 | 111.4 | 17.557 | 0.98 | 0.87 | 0.79 | 0.83 | 0.00 | 0.01 | 0.01 |
| 557 | 122.8 | 17.560 | 0.98 | 0.87 | 0.78 | 0.82 | 0.00 | 0.01 | 0.00 |
| 597 | 138.8 | 17.740 | 0.98 | 0.83 | 0.76 | 0.80 | 0.00 | 0.02 | 0.01 |
| 637 | 150.0 | 17.733 | 0.98 | 0.81 | 0.72 | 0.77 | 0.00 | 0.04 | 0.01 |
| 677 | 163.2 | 17.819 | 0.97 | 0.78 | 0.68 | 0.73 | 0.00 | 0.05 | 0.01 |
| 716 | 181.1 | 17.780 | 0.96 | 0.70 | 0.61 | 0.66 | 0.00 | 0.10 | 0.02 |
| 756 | 199.2 | 17.961 | 0.96 | 0.65 | 0.54 | 0.61 | 0.01 | 0.13 | 0.06 |
| 796 | 219.0 | 18.006 | 0.94 | 0.57 | 0.45 | 0.52 | 0.04 | 0.21 | 0.20 |
| 836 | 246.2 | 17.896 | 0.75 | 0.30 | 0.18 | 0.25 | 0.39 | 1.72 | 1.30 |
| 876 | 285.0 | 18.134 | 0.40 | 0.07 | 0.04 | 0.08 | 1.82 | 5.66 | 3.99 |
| 915 | 294.5 | 18.298 | 0.17 | 0.04 | -0.01 | 0.02 | 3.13 | 8.34 | 6.23 |
| 955 | 291.2 | 18.154 | 0.12 | 0.01 | -0.01 | 0.00 | 3.18 | 8.65 | 7.35 |
| 995 | 315.8 | 18.376 | 0.05 | 0.01 | -0.01 | 0.00 | 3.12 | 10.35 | 8.43 |
| 1035 | 333.5 | 18.548 | 0.06 | 0.02 | 0.00 | 0.01 | 4.17 | 9.96 | 10.83 |
| 1074 | 335.4 | 18.401 | 0.11 | 0.03 | 0.00 | 0.02 | 4.26 | 12.26 | 11.49 |

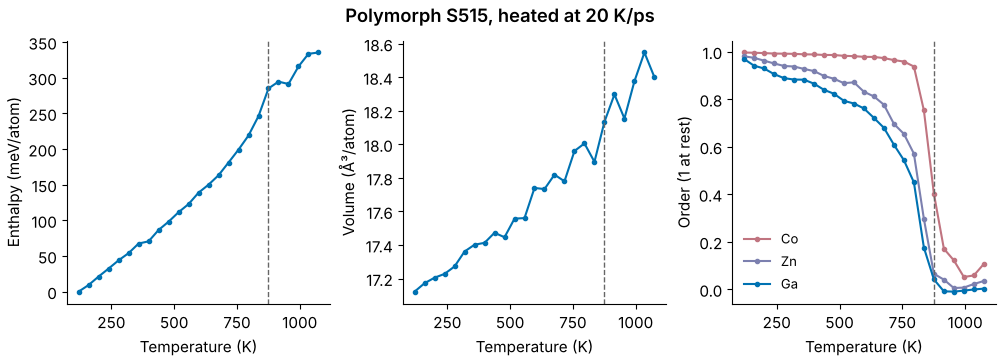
The enthalpy (from the first point), volume and each element's order as polymorph S515 is heated at 20 K/ps in the learned potential. The dashed line, at 876 K, is where the order's mean over the atoms falls under 0.25 for good.

Heated at 20 K/ps, the crystal lost its order at about 876 K and flowed from there. A perfect crystal with no surface superheats at this rate, so it would melt below where it flowed.

Another run, with the order's mean over the atoms, and the least move among the elements:

| T (K) | Enthalpy (meV/atom) | V (Å³/atom) | Mean order | Move |
| --- | --- | --- | --- | --- |
| 120 | 0.0 | 17.122 | 0.97 | 0.00 |
| 160 | 9.7 | 17.177 | 0.95 | 0.00 |
| 199 | 19.9 | 17.188 | 0.95 | 0.00 |
| 239 | 30.7 | 17.233 | 0.94 | 0.00 |
| 279 | 42.3 | 17.275 | 0.92 | 0.00 |
| 319 | 55.2 | 17.313 | 0.89 | 0.00 |
| 358 | 65.2 | 17.384 | 0.88 | 0.00 |
| 398 | 74.8 | 17.447 | 0.88 | 0.00 |
| 438 | 84.8 | 17.451 | 0.87 | 0.00 |
| 478 | 97.5 | 17.547 | 0.85 | 0.00 |
| 518 | 112.5 | 17.638 | 0.84 | 0.00 |
| 557 | 121.7 | 17.557 | 0.82 | 0.00 |
| 597 | 136.2 | 17.689 | 0.77 | 0.00 |
| 637 | 156.8 | 17.604 | 0.69 | 0.00 |
| 677 | 172.4 | 17.813 | 0.65 | 0.02 |
| 716 | 189.0 | 17.793 | 0.61 | 0.01 |
| 756 | 205.3 | 17.803 | 0.51 | 0.04 |
| 796 | 233.2 | 17.948 | 0.31 | 0.27 |
| 836 | 252.6 | 18.003 | 0.09 | 1.29 |
| 876 | 273.8 | 18.045 | 0.02 | 2.30 |
| 915 | 297.3 | 18.300 | 0.02 | 2.52 |
| 955 | 315.0 | 18.295 | 0.00 | 4.41 |
| 995 | 312.3 | 18.298 | 0.00 | 5.09 |
| 1035 | 321.8 | 18.538 | 0.01 | 3.10 |

Another run, with the order's mean over the atoms, and the least move among the elements:

| T (K) | Enthalpy (meV/atom) | V (Å³/atom) | Mean order | Move |
| --- | --- | --- | --- | --- |
| 120 | 0.0 | 17.145 | 0.97 | 0.00 |
| 160 | 10.4 | 17.192 | 0.96 | 0.00 |
| 199 | 18.7 | 17.148 | 0.95 | 0.00 |
| 239 | 33.1 | 17.296 | 0.94 | 0.00 |
| 279 | 42.2 | 17.281 | 0.92 | 0.00 |
| 319 | 53.2 | 17.354 | 0.91 | 0.00 |
| 358 | 60.0 | 17.311 | 0.89 | 0.00 |
| 398 | 73.2 | 17.457 | 0.88 | 0.00 |
| 438 | 87.0 | 17.442 | 0.85 | 0.00 |
| 478 | 98.3 | 17.466 | 0.85 | 0.00 |
| 518 | 112.4 | 17.549 | 0.82 | 0.00 |
| 557 | 121.8 | 17.572 | 0.79 | 0.00 |
| 597 | 140.4 | 17.612 | 0.75 | 0.00 |
| 637 | 151.1 | 17.778 | 0.73 | 0.00 |
| 677 | 159.9 | 17.727 | 0.71 | 0.00 |
| 716 | 177.2 | 17.811 | 0.67 | 0.01 |
| 756 | 189.7 | 17.806 | 0.63 | 0.01 |
| 796 | 210.4 | 17.980 | 0.58 | 0.01 |
| 836 | 247.4 | 18.117 | 0.35 | 0.13 |
| 876 | 279.4 | 18.063 | 0.10 | 1.08 |
| 915 | 284.4 | 18.085 | 0.04 | 2.30 |
| 955 | 302.1 | 18.274 | 0.03 | 2.52 |
| 995 | 314.3 | 18.494 | 0.01 | 1.42 |
| 1035 | 314.7 | 18.394 | 0.01 | 1.68 |
| 1074 | 340.9 | 18.694 | 0.02 | 2.78 |
| 1114 | 362.1 | 18.689 | 0.00 | 4.13 |
| 1154 | 374.2 | 18.772 | -0.02 | 4.95 |
| 1194 | 371.6 | 18.689 | 0.00 | 4.80 |

Read in the same way, the runs give:

| Run | Order lost (K) | Flows (K) |
| --- | --- | --- |
| 1 | 876 | 876 |
| 2 | 836 | 876 |
| 3 | 876 | 1035 |

Over 3 independent heating runs the order was lost at 862 ± 20 K. That error is the runs' scatter, and leaves out the potential's own. It is the standard error of the mean, or half the step between rows if that is larger.

### The crystal beside its own melt

A second copy of the box was melted, and cooled to 640 K. That melt and the crystal were each followed there for 8 ps at zero pressure. The enthalpy is from the crystal at rest. Errors are from five blocks, and are doubled, since blocks so short are correlated.

|  | Enthalpy (meV/atom) | V (Å³/atom) |
| --- | --- | --- |
| Crystal | 184.7 ± 3.3 | 17.731 ± 0.062 |
| Melt | 229.7 ± 4.4 | 17.712 ± 0.069 |

So the heat of melting at that temperature is 229.7 − 184.7 = 45 ± 5 meV per atom, and the volume changes by 17.712/17.731 − 1 = 0%. A melt that is thick at that temperature may not have had time to settle, which those errors leave out.

A surface takes away the barrier to melting, so such a melt was stacked on a slab of the crystal 37.2 Å thick, cut across the c axis where that leaves the least dipole. That gave 864 atoms, 56.9 Å long, with two interfaces of 275 Å². Copies settled for 4 ps at each temperature and then ran for 40 ps at zero pressure. Melting takes up heat and freezing gives it out, so the enthalpy shows which side grows. The table has it in meV per atom, from the mean of each run's first three values.

| Time (ps) | 510 K | 580 K | 640 K | 700 K | 770 K | 830 K |
| --- | --- | --- | --- | --- | --- | --- |
| 1 | 0.1 | 3.6 | -0.6 | -1.2 | -7.0 | -1.2 |
| 3 | -0.1 | -2.6 | -4.0 | 1.4 | 1.5 | -3.2 |
| 5 | 0.0 | -1.0 | 4.6 | -0.1 | 5.5 | 4.3 |
| 7 | -1.6 | 0.9 | 1.1 | 3.3 | 13.9 | -0.2 |
| 9 | -3.4 | 3.2 | 2.2 | 6.5 | 12.1 | -3.2 |
| 11 | -1.4 | 1.7 | 5.7 | 13.9 | 10.3 | -0.5 |
| 13 | -0.9 | -0.8 | 2.7 | 18.2 | 11.8 | -1.2 |
| 15 | -0.1 | -1.2 | 3.2 | 10.4 | 11.7 | 0.0 |
| 17 | 0.4 | 0.3 | 1.6 | 9.7 | 12.4 | -4.4 |
| 19 | -1.2 | -3.8 | 3.9 | 14.7 | 12.7 | -6.3 |
| 21 | 0.4 | -1.2 | 5.4 | 14.3 | 8.0 | -2.8 |
| 23 | -4.1 | 0.0 | 8.1 | 8.0 | 11.5 | 0.5 |
| 25 | -1.1 | -1.2 | 12.2 | 10.3 | 12.0 | -0.9 |
| 27 | 0.6 | -1.4 | 13.6 | 13.7 | 13.7 | 5.8 |
| 29 | -1.6 | 0.2 | 11.3 | 11.2 | 11.2 | 0.4 |
| 31 | -1.1 | 2.5 | 13.8 | 11.5 | 12.2 | 2.2 |
| 33 | 1.6 | 0.8 | 10.8 | 11.1 | 8.2 | 1.4 |
| 35 | -2.5 | 4.8 | 13.9 | 9.2 | 10.6 | 1.4 |
| 37 | 0.5 | 1.2 | 13.3 | 7.1 | 7.4 | 4.0 |
| 39 | 1.6 | 0.7 | 13.6 | 9.9 | 10.7 | 1.8 |

The mean of the last three values, over the heat of melting of 45 meV per atom, is the run's rise, which is about the share of the box that melted between those times. It misses what melted sooner, so it can be small in a hot run whose slab has gone. Its error is from the scatter between successive values, taken 1.6 times since they are correlated. The table also gives the share of each element's atoms in the slab that ended within 1.5 Å of where they began, and the share of the melt's atoms within 0.7 Å of the crystal's lattice, carried on beyond its faces, at the start and at the end. A run melts if its rise is over 6% and over twice its error. If instead no element kept 30% of its places, its slab counts as gone, by melting while it settled, provided that a colder run melted. Otherwise it has only left its places, as sliding would do too. It grows if half the melt ends on the lattice, or if the enthalpy fell by 6% and the share on the lattice rose by 10 points, since a cold melt also gives out heat by relaxing.

| T (K) | Rise (%) | Co kept (%) | Zn kept (%) | Ga kept (%) | Melt on the lattice (%) | Verdict |
| --- | --- | --- | --- | --- | --- | --- |
| 510 | 0 ± 4 | 100 | 83 | 91 | 5 to 7 | steady |
| 580 | 5 ± 5 | 100 | 69 | 76 | 5 to 7 | steady |
| 640 | 30 ± 6 | 48 | 3 | 10 | 5 to 4 | melts |
| 700 | 19 ± 8 | 6 | 4 | 4 | 6 to 4 | melts |
| 770 | 21 ± 7 | 6 | 0 | 1 | 7 to 3 | melts |
| 830 | 5 ± 7 | 0 | 0 | 1 | 6 to 3 | slab gone |

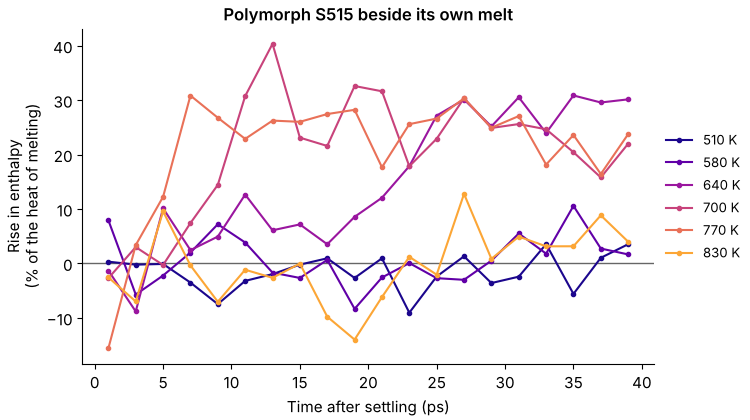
The enthalpy of a box of polymorph S515 and its melt against time, at 6 temperatures, from each run's start and as a share of the heat of melting. A rising line is melting, and a falling one is growth or a relaxing melt. A level line is a slab that neither melts nor grows, or one that has already gone. At 830 K the slab had gone, but any rise from the run's start to its end is too small or too uncertain to show by itself that it melted.

Beside its own melt it melted from 640 K, and at 580 K did not clearly melt in 40 ps. It was never seen to grow, so the melting point may be well below 640 K, and below runs in which the slab stood. A complex crystal grows far more slowly than it melts, and a slab this thin can melt a little below the bulk. This is melting to a liquid of the same composition, and a real sample may first split into other compounds, which takes longer than any of these runs.

### Runs at fixed temperatures

Independent runs began from the crystal at rest. Each settled for 10 ps and was measured for 20 ps at zero pressure, and then ran for 20 ps in its mean cell with a weak thermostat, so that the vibrations are undisturbed. The temperatures were chosen from the runs above. The enthalpy is measured from the crystal at rest, and errors are from five blocks.

| T set (K) | T found (K) | Enthalpy (meV/atom) | V (Å³/atom) | a (Å) | b (Å) | c (Å) | α (°) | β (°) | γ (°) |
| --- | --- | --- | --- | --- | --- | --- | --- | --- | --- |
| 300 | 298 | 79.9 ± 0.9 | 17.324 ± 0.006 | 8.257 ± 0.010 | 8.274 ± 0.008 | 8.267 ± 0.003 | 116.95 ± 0.08 | 116.92 ± 0.17 | 95.39 ± 0.11 |
| 375 | 380 | 102.9 ± 1.2 | 17.399 ± 0.012 | 8.269 ± 0.005 | 8.267 ± 0.013 | 8.261 ± 0.006 | 116.70 ± 0.11 | 116.49 ± 0.13 | 95.95 ± 0.14 |
| 450 | 442 | 121.2 ± 0.6 | 17.462 ± 0.015 | 8.260 ± 0.015 | 8.293 ± 0.009 | 8.281 ± 0.013 | 116.55 ± 0.09 | 116.54 ± 0.11 | 96.20 ± 0.21 |
| 525 | 522 | 146.0 ± 2.8 | 17.586 ± 0.033 | 8.285 ± 0.010 | 8.280 ± 0.013 | 8.294 ± 0.019 | 116.33 ± 0.16 | 116.33 ± 0.10 | 96.39 ± 0.25 |
| 600 | 597 | 171.4 ± 0.8 | 17.642 ± 0.014 | 8.258 ± 0.011 | 8.295 ± 0.010 | 8.297 ± 0.006 | 115.92 ± 0.06 | 115.72 ± 0.21 | 97.39 ± 0.36 |

A run that is still changing shows a drift. These are successive tenths of each measured stretch, as the enthalpy in meV per atom and V in Å³ per atom.

| Tenth | 300 K | 375 K | 450 K | 525 K | 600 K |
| --- | --- | --- | --- | --- | --- |
| 1 | 83.1, 17.362 | 105.8, 17.394 | 120.4, 17.494 | 145.3, 17.642 | 176.3, 17.640 |
| 2 | 76.0, 17.255 | 104.6, 17.375 | 120.4, 17.521 | 141.2, 17.584 | 170.8, 17.656 |
| 3 | 82.2, 17.337 | 106.4, 17.382 | 122.6, 17.488 | 138.1, 17.456 | 172.1, 17.657 |
| 4 | 84.4, 17.336 | 102.8, 17.399 | 119.6, 17.422 | 137.4, 17.497 | 165.7, 17.592 |
| 5 | 80.9, 17.358 | 106.0, 17.489 | 123.1, 17.486 | 144.1, 17.567 | 169.5, 17.549 |
| 6 | 75.2, 17.315 | 103.6, 17.360 | 121.9, 17.460 | 146.3, 17.544 | 175.0, 17.645 |
| 7 | 78.8, 17.355 | 102.1, 17.397 | 119.2, 17.391 | 153.4, 17.562 | 174.6, 17.737 |
| 8 | 79.7, 17.301 | 96.1, 17.336 | 119.5, 17.437 | 147.1, 17.656 | 169.5, 17.601 |
| 9 | 78.0, 17.330 | 99.8, 17.391 | 120.3, 17.464 | 150.3, 17.668 | 171.6, 17.627 |
| 10 | 80.5, 17.292 | 101.9, 17.466 | 124.6, 17.456 | 157.2, 17.684 | 168.5, 17.720 |

Straight lines were put through the runs at 300, 375, 450, 525 and 600 K. They take the two coldest runs, and further ones for as long as the framework stands, no element diffuses and the relaxed frame stays within 3 meV per atom of the coldest's (below). A line's slope is Σ (T − T̄) y / Σ (T − T̄)², where T is the temperature found and Σ (T − T̄)² = 54837 K². With y = ln V, the volume's expansion is 3.490/54837 = 64 ± 4 × 10⁻⁶/K. The same for a, b and c gives 3 ± 7, 9 ± 5 and 15 ± 4 × 10⁻⁶/K. With y the enthalpy in meV, the heat capacity is 16755/54837 = 0.3055 meV/K per atom, or 3.55 ± 0.08 k. The errors are from the blocks' errors, or from the points' scatter about the line where that is larger. These are means over that range with classical nuclei, and a classical harmonic crystal has exactly 3 k.

### Whether it survives

The last frame of each run was relaxed at 0 K, cell and all. A crystal that only vibrated returns to its starting energy, one that gathered defects ends above it, and an end below it is a lower structure or distortion that this box can hold. The framework counts as standing if the order's mean over the atoms is over 0.2 and some element's is over 0.3.

| T (K) | Co order | Zn order | Ga order | Mean order | Relaxed energy (meV/atom) | Relaxed V (Å³/atom) | Atoms off their sites |
| --- | --- | --- | --- | --- | --- | --- | --- |
| 300 | 0.99 | 0.94 | 0.89 | 0.91 | 0.0 | 17.023 | 0 |
| 375 | 0.99 | 0.91 | 0.85 | 0.88 | 0.0 | 17.024 | 0 |
| 450 | 0.98 | 0.89 | 0.80 | 0.84 | 0.0 | 17.020 | 0 |
| 525 | 0.98 | 0.85 | 0.78 | 0.81 | 0.0 | 17.019 | 0 |
| 600 | 0.98 | 0.80 | 0.71 | 0.75 | 0.0 | 17.022 | 0 |

The framework stood for 50 ps at 300, 375, 450, 525 and 600 K. Relaxed at 0 K, the last frame from 300, 375, 450, 525 and 600 K returned to the starting structure. No element's own diffusion was resolved while the framework stood.

### Thermal motion

The atoms' paths were followed over the last 40 ps of each run.

The mean squared displacement of Co, in Å²:

| Time (ps) | 300 K | 375 K | 450 K | 525 K | 600 K |
| --- | --- | --- | --- | --- | --- |
| 0.05 | 0.022 | 0.028 | 0.033 | 0.039 | 0.044 |
| 0.10 | 0.029 | 0.037 | 0.046 | 0.057 | 0.065 |
| 0.15 | 0.035 | 0.044 | 0.054 | 0.065 | 0.073 |
| 0.26 | 0.034 | 0.045 | 0.057 | 0.068 | 0.080 |
| 0.46 | 0.044 | 0.061 | 0.076 | 0.094 | 0.111 |
| 0.77 | 0.030 | 0.043 | 0.053 | 0.068 | 0.085 |
| 1.33 | 0.033 | 0.046 | 0.058 | 0.072 | 0.084 |
| 2.29 | 0.035 | 0.047 | 0.059 | 0.070 | 0.084 |
| 3.98 | 0.035 | 0.047 | 0.057 | 0.069 | 0.090 |
| 6.02 | 0.036 | 0.047 | 0.058 | 0.072 | 0.087 |
| 8.01 | 0.035 | 0.046 | 0.060 | 0.072 | 0.086 |
| 10.00 | 0.034 | 0.047 | 0.056 | 0.070 | 0.087 |
| 11.98 | 0.035 | 0.049 | 0.054 | 0.069 | 0.083 |
| 13.97 | 0.034 | 0.044 | 0.060 | 0.069 | 0.083 |
| 16.01 | 0.040 | 0.047 | 0.057 | 0.078 | 0.085 |

The mean squared displacement of Zn, in Å²:

| Time (ps) | 300 K | 375 K | 450 K | 525 K | 600 K |
| --- | --- | --- | --- | --- | --- |
| 0.05 | 0.027 | 0.034 | 0.041 | 0.047 | 0.054 |
| 0.10 | 0.077 | 0.100 | 0.121 | 0.142 | 0.164 |
| 0.15 | 0.117 | 0.155 | 0.190 | 0.226 | 0.265 |
| 0.26 | 0.162 | 0.221 | 0.275 | 0.337 | 0.404 |
| 0.46 | 0.154 | 0.221 | 0.274 | 0.359 | 0.457 |
| 0.77 | 0.133 | 0.188 | 0.236 | 0.313 | 0.420 |
| 1.33 | 0.120 | 0.172 | 0.233 | 0.320 | 0.424 |
| 2.29 | 0.125 | 0.168 | 0.233 | 0.309 | 0.424 |
| 3.98 | 0.126 | 0.184 | 0.241 | 0.325 | 0.425 |
| 6.02 | 0.135 | 0.173 | 0.237 | 0.330 | 0.408 |
| 8.01 | 0.136 | 0.185 | 0.244 | 0.332 | 0.433 |
| 10.00 | 0.137 | 0.183 | 0.239 | 0.326 | 0.430 |
| 11.98 | 0.127 | 0.182 | 0.237 | 0.322 | 0.422 |
| 13.97 | 0.132 | 0.181 | 0.248 | 0.304 | 0.429 |
| 16.01 | 0.132 | 0.179 | 0.240 | 0.339 | 0.419 |

The mean squared displacement of Ga, in Å²:

| Time (ps) | 300 K | 375 K | 450 K | 525 K | 600 K |
| --- | --- | --- | --- | --- | --- |
| 0.05 | 0.024 | 0.031 | 0.037 | 0.043 | 0.049 |
| 0.10 | 0.066 | 0.084 | 0.102 | 0.119 | 0.137 |
| 0.15 | 0.091 | 0.118 | 0.145 | 0.173 | 0.204 |
| 0.26 | 0.104 | 0.141 | 0.177 | 0.222 | 0.273 |
| 0.46 | 0.090 | 0.129 | 0.166 | 0.221 | 0.296 |
| 0.77 | 0.086 | 0.118 | 0.143 | 0.179 | 0.233 |
| 1.33 | 0.081 | 0.112 | 0.143 | 0.183 | 0.242 |
| 2.29 | 0.083 | 0.109 | 0.143 | 0.178 | 0.237 |
| 3.98 | 0.082 | 0.114 | 0.146 | 0.186 | 0.246 |
| 6.02 | 0.083 | 0.111 | 0.143 | 0.189 | 0.238 |
| 8.01 | 0.085 | 0.117 | 0.147 | 0.186 | 0.246 |
| 10.00 | 0.083 | 0.115 | 0.142 | 0.183 | 0.247 |
| 11.98 | 0.082 | 0.117 | 0.140 | 0.186 | 0.236 |
| 13.97 | 0.083 | 0.113 | 0.148 | 0.189 | 0.244 |
| 16.01 | 0.086 | 0.119 | 0.138 | 0.198 | 0.236 |

U is the variance of an atom's position along one direction, for the atoms that kept to one site, with their mean position over each picosecond within 1 Å of it, and B = 8π²U is the thermal factor that diffraction would measure. Their errors are from the scatter among copies of one site, and from how far the run was off its temperature, and are doubled, since the copies don't move independently. The counts and the furthest move compare an atom's mean position in the last picosecond with that in the first, so they leave out vibration and fast turning. D is a sixth of the slope of the mean squared displacement, between a tenth and four tenths of the run. It is resolved if it's over three times its error, from resampling the atoms, and ten atoms went beyond 2 Å, or if it's over twice its error and five went beyond 6 Å. The element then diffuses if two went beyond 6 Å, and otherwise D is an upper limit. Short of that, it changes place if any atom went beyond 2 Å, and strays if over a quarter of its atoms didn't keep to one site. Otherwise it vibrates, off its site if half its atoms ended over 0.5 Å from any.

| T (K) | Element | Atoms | Kept one site | Median from a site (Å) | U (Å²) | B (Å²) | Over 2 Å | Over 6 Å | Furthest (Å) | D (cm²/s) | Verdict |
| --- | --- | --- | --- | --- | --- | --- | --- | --- | --- | --- | --- |
| 300 | Co | 24 | 24 | 0.02 | 0.0059 ± 0.0001 | 0.46 ± 0.01 | 0 | 0 | 0.0 | not resolved | vibrates |
| 300 | Zn | 72 | 72 | 0.10 | 0.0216 ± 0.0005 | 1.71 ± 0.04 | 0 | 0 | 0.2 | not resolved | vibrates |
| 300 | Ga | 192 | 192 | 0.05 | 0.0139 ± 0.0002 | 1.10 ± 0.01 | 0 | 0 | 0.1 | not resolved | vibrates |
| 375 | Co | 24 | 24 | 0.02 | 0.0078 ± 0.0002 | 0.62 ± 0.02 | 0 | 0 | 0.1 | not resolved | vibrates |
| 375 | Zn | 72 | 71 | 0.13 | 0.0303 ± 0.0010 | 2.40 ± 0.08 | 0 | 0 | 0.3 | not resolved | vibrates |
| 375 | Ga | 192 | 192 | 0.07 | 0.0191 ± 0.0005 | 1.51 ± 0.04 | 0 | 0 | 0.2 | not resolved | vibrates |
| 450 | Co | 24 | 24 | 0.03 | 0.0098 ± 0.0004 | 0.77 ± 0.03 | 0 | 0 | 0.1 | not resolved | vibrates |
| 450 | Zn | 72 | 67 | 0.16 | 0.0381 ± 0.0018 | 3.01 ± 0.14 | 0 | 0 | 0.4 | not resolved | vibrates |
| 450 | Ga | 192 | 192 | 0.09 | 0.0241 ± 0.0009 | 1.90 ± 0.07 | 0 | 0 | 0.2 | not resolved | vibrates |
| 525 | Co | 24 | 24 | 0.04 | 0.0120 ± 0.0002 | 0.95 ± 0.02 | 0 | 0 | 0.1 | not resolved | vibrates |
| 525 | Zn | 72 | 54 | 0.19 | 0.0491 ± 0.0016 | 3.88 ± 0.13 | 0 | 0 | 0.4 | not resolved | vibrates |
| 525 | Ga | 192 | 192 | 0.11 | 0.0309 ± 0.0004 | 2.44 ± 0.03 | 0 | 0 | 0.2 | not resolved | vibrates |
| 600 | Co | 24 | 24 | 0.05 | 0.0145 ± 0.0003 | 1.14 ± 0.02 | 0 | 0 | 0.1 | not resolved | vibrates |
| 600 | Zn | 72 | 40 | 0.25 | 0.0626 ± 0.0018 | 4.94 ± 0.14 | 0 | 0 | 1.1 | not resolved | strays |
| 600 | Ga | 192 | 192 | 0.15 | 0.0404 ± 0.0006 | 3.19 ± 0.05 | 0 | 0 | 0.4 | not resolved | vibrates |

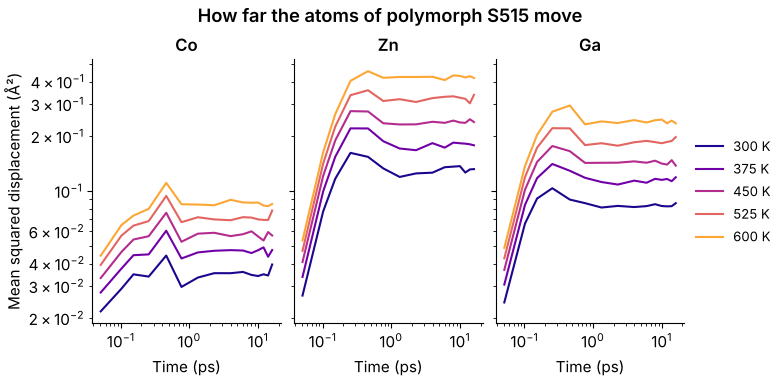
Each element's mean squared displacement against time in polymorph S515, with no defects put in. A level line is bounded motion, such as vibration or a group's turning, and one that keeps rising is hopping, diffusion or the sliding of layers or chains.

### Radial distributions

g(r) is the density of one element's atoms at a distance r from another's, over their mean density. It was gathered in the mean cell in steps of 0.05 Å, and is printed in steps of 0.1 Å from the first that isn't empty.

At 300 K:

| r (Å) | Co–Co | Co–Zn | Co–Ga | Zn–Zn | Zn–Ga | Ga–Ga |
| --- | --- | --- | --- | --- | --- | --- |
| 2.15 | 0 | 0 | 0.01 | 0 | 0 | 0 |
| 2.25 | 0 | 0 | 1.45 | 0 | 0 | 0 |
| 2.35 | 0 | 0 | 11.32 | 0 | 0.07 | 0 |
| 2.45 | 0 | 0 | 12.01 | 0 | 1.08 | 0.18 |
| 2.55 | 0 | 0 | 3.23 | 0 | 3.75 | 0.98 |
| 2.65 | 0 | 0 | 0.34 | 0.01 | 5.63 | 2.11 |
| 2.75 | 0 | 0 | 0.01 | 0.08 | 5.16 | 3.00 |
| 2.85 | 0 | 0 | 0 | 0.20 | 3.51 | 3.28 |
| 2.95 | 0 | 0 | 0 | 0.40 | 1.82 | 2.15 |
| 3.05 | 0 | 0 | 0 | 0.80 | 0.77 | 1.02 |
| 3.15 | 0 | 0 | 0 | 0.99 | 0.28 | 0.54 |
| 3.25 | 0 | 0 | 0 | 1.52 | 0.09 | 0.51 |
| 3.35 | 0 | 0 | 0 | 1.67 | 0.02 | 0.53 |
| 3.45 | 0 | 0 | 0 | 1.87 | 0 | 0.40 |
| 3.55 | 0 | 0 | 0 | 1.60 | 0 | 0.20 |
| 3.65 | 0 | 0 | 0 | 1.41 | 0.01 | 0.17 |
| 3.75 | 0 | 0.01 | 0 | 1.03 | 0.03 | 0.41 |
| 3.85 | 0 | 0.07 | 0 | 0.76 | 0.11 | 0.98 |
| 3.95 | 0 | 0.48 | 0 | 0.66 | 0.33 | 1.55 |
| 4.05 | 0 | 2.56 | 0 | 0.52 | 0.76 | 1.82 |
| 4.15 | 0 | 6.89 | 0 | 0.53 | 1.27 | 1.85 |
| 4.25 | 0 | 10.97 | 0.03 | 0.67 | 1.64 | 1.95 |
| 4.35 | 0 | 9.34 | 0.23 | 1.17 | 1.68 | 1.93 |
| 4.45 | 0 | 4.34 | 1.05 | 1.69 | 1.41 | 1.43 |
| 4.55 | 0 | 1.25 | 2.78 | 1.85 | 1.07 | 0.83 |
| 4.65 | 0 | 0.23 | 4.29 | 2.00 | 0.82 | 0.66 |
| 4.75 | 0 | 0.03 | 3.87 | 1.66 | 0.76 | 0.70 |
| 4.85 | 0 | 0 | 2.01 | 1.62 | 0.94 | 0.66 |
| 4.95 | 0 | 0 | 0.64 | 1.25 | 1.28 | 0.71 |
| 5.05 | 0 | 0 | 0.16 | 0.90 | 1.51 | 0.73 |
| 5.15 | 0 | 0 | 0.08 | 0.66 | 1.46 | 0.74 |
| 5.25 | 0.13 | 0 | 0.23 | 0.42 | 1.37 | 0.78 |
| 5.35 | 0.60 | 0 | 0.64 | 0.25 | 1.23 | 0.85 |
| 5.45 | 2.40 | 0 | 1.11 | 0.22 | 0.95 | 0.90 |
| 5.55 | 3.54 | 0 | 1.37 | 0.25 | 0.65 | 0.88 |
| 5.65 | 2.88 | 0 | 1.14 | 0.33 | 0.60 | 0.81 |
| 5.75 | 1.03 | 0 | 0.57 | 0.46 | 0.75 | 0.72 |
| 5.85 | 0.48 | 0 | 0.23 | 0.70 | 0.92 | 0.65 |
| 5.95 | 1.99 | 0.01 | 0.32 | 0.98 | 0.91 | 0.62 |

At 375 K:

| r (Å) | Co–Co | Co–Zn | Co–Ga | Zn–Zn | Zn–Ga | Ga–Ga |
| --- | --- | --- | --- | --- | --- | --- |
| 2.15 | 0 | 0 | 0.03 | 0 | 0 | 0 |
| 2.25 | 0 | 0 | 2.03 | 0 | 0 | 0 |
| 2.35 | 0 | 0 | 10.69 | 0 | 0.10 | 0.02 |
| 2.45 | 0 | 0 | 11.33 | 0 | 1.14 | 0.27 |
| 2.55 | 0 | 0 | 3.73 | 0.03 | 3.53 | 1.08 |
| 2.65 | 0 | 0 | 0.58 | 0.07 | 5.12 | 2.11 |
| 2.75 | 0 | 0 | 0.06 | 0.27 | 4.81 | 2.89 |
| 2.85 | 0 | 0 | 0 | 0.47 | 3.44 | 2.96 |
| 2.95 | 0 | 0 | 0 | 0.64 | 2.02 | 2.18 |
| 3.05 | 0 | 0 | 0 | 0.91 | 1.01 | 1.17 |
| 3.15 | 0 | 0 | 0 | 1.32 | 0.51 | 0.71 |
| 3.25 | 0 | 0 | 0 | 1.49 | 0.19 | 0.59 |
| 3.35 | 0 | 0 | 0 | 1.59 | 0.07 | 0.47 |
| 3.45 | 0 | 0 | 0 | 1.56 | 0.04 | 0.34 |
| 3.55 | 0 | 0 | 0 | 1.51 | 0.03 | 0.23 |
| 3.65 | 0 | 0 | 0 | 1.27 | 0.04 | 0.27 |
| 3.75 | 0 | 0.01 | 0 | 1.02 | 0.09 | 0.51 |
| 3.85 | 0 | 0.14 | 0 | 0.81 | 0.23 | 0.93 |
| 3.95 | 0 | 0.65 | 0 | 0.60 | 0.48 | 1.43 |
| 4.05 | 0 | 2.59 | 0.01 | 0.56 | 0.88 | 1.63 |
| 4.15 | 0 | 6.25 | 0.03 | 0.54 | 1.25 | 1.80 |
| 4.25 | 0 | 9.32 | 0.13 | 0.61 | 1.51 | 1.82 |
| 4.35 | 0 | 8.88 | 0.48 | 0.96 | 1.53 | 1.80 |
| 4.45 | 0 | 5.34 | 1.34 | 1.36 | 1.32 | 1.45 |
| 4.55 | 0 | 2.17 | 2.68 | 1.70 | 1.05 | 1.02 |
| 4.65 | 0 | 0.54 | 3.80 | 1.82 | 0.82 | 0.80 |
| 4.75 | 0 | 0.13 | 3.49 | 1.67 | 0.76 | 0.67 |
| 4.85 | 0 | 0.02 | 2.05 | 1.55 | 0.91 | 0.62 |
| 4.95 | 0 | 0 | 0.84 | 1.31 | 1.12 | 0.64 |
| 5.05 | 0.02 | 0 | 0.29 | 1.02 | 1.33 | 0.74 |
| 5.15 | 0.08 | 0 | 0.15 | 0.74 | 1.39 | 0.79 |
| 5.25 | 0.33 | 0 | 0.25 | 0.55 | 1.33 | 0.83 |
| 5.35 | 1.31 | 0 | 0.47 | 0.43 | 1.28 | 0.89 |
| 5.45 | 2.69 | 0 | 0.81 | 0.30 | 1.08 | 0.91 |
| 5.55 | 3.01 | 0 | 1.15 | 0.30 | 0.89 | 0.90 |
| 5.65 | 2.37 | 0 | 1.13 | 0.39 | 0.82 | 0.83 |
| 5.75 | 0.88 | 0.01 | 0.79 | 0.53 | 0.88 | 0.71 |
| 5.85 | 0.58 | 0.02 | 0.51 | 0.71 | 0.88 | 0.66 |
| 5.95 | 1.74 | 0.04 | 0.53 | 1.03 | 0.84 | 0.62 |

At 450 K:

| r (Å) | Co–Co | Co–Zn | Co–Ga | Zn–Zn | Zn–Ga | Ga–Ga |
| --- | --- | --- | --- | --- | --- | --- |
| 2.15 | 0 | 0 | 0.11 | 0 | 0 | 0 |
| 2.25 | 0 | 0 | 2.52 | 0 | 0.01 | 0 |
| 2.35 | 0 | 0 | 10.19 | 0 | 0.22 | 0.04 |
| 2.45 | 0 | 0 | 10.27 | 0.02 | 1.31 | 0.38 |
| 2.55 | 0 | 0 | 4.29 | 0.04 | 3.38 | 1.20 |
| 2.65 | 0 | 0 | 0.92 | 0.18 | 4.74 | 2.14 |
| 2.75 | 0 | 0 | 0.14 | 0.36 | 4.35 | 2.72 |
| 2.85 | 0 | 0 | 0.02 | 0.73 | 3.14 | 2.73 |
| 2.95 | 0 | 0 | 0 | 0.88 | 2.14 | 2.05 |
| 3.05 | 0 | 0 | 0 | 1.16 | 1.26 | 1.32 |
| 3.15 | 0 | 0 | 0 | 1.34 | 0.68 | 0.87 |
| 3.25 | 0 | 0 | 0 | 1.42 | 0.34 | 0.60 |
| 3.35 | 0 | 0 | 0 | 1.59 | 0.16 | 0.45 |
| 3.45 | 0 | 0 | 0 | 1.45 | 0.09 | 0.34 |
| 3.55 | 0 | 0 | 0 | 1.43 | 0.07 | 0.27 |
| 3.65 | 0 | 0.01 | 0 | 1.24 | 0.09 | 0.36 |
| 3.75 | 0 | 0.04 | 0 | 0.93 | 0.17 | 0.60 |
| 3.85 | 0 | 0.22 | 0 | 0.81 | 0.35 | 0.96 |
| 3.95 | 0 | 0.93 | 0 | 0.63 | 0.62 | 1.36 |
| 4.05 | 0 | 2.82 | 0.01 | 0.54 | 0.90 | 1.52 |
| 4.15 | 0 | 5.38 | 0.06 | 0.53 | 1.23 | 1.69 |
| 4.25 | 0 | 8.29 | 0.23 | 0.62 | 1.38 | 1.66 |
| 4.35 | 0 | 8.02 | 0.68 | 0.83 | 1.38 | 1.64 |
| 4.45 | 0 | 5.64 | 1.54 | 1.13 | 1.24 | 1.42 |
| 4.55 | 0 | 2.93 | 2.73 | 1.50 | 1.03 | 1.16 |
| 4.65 | 0 | 1.11 | 3.31 | 1.64 | 0.88 | 0.92 |
| 4.75 | 0 | 0.36 | 2.99 | 1.58 | 0.81 | 0.73 |
| 4.85 | 0 | 0.10 | 2.13 | 1.48 | 0.86 | 0.66 |
| 4.95 | 0 | 0.04 | 1.02 | 1.32 | 1.02 | 0.64 |
| 5.05 | 0.01 | 0.01 | 0.43 | 1.07 | 1.21 | 0.73 |
| 5.15 | 0.16 | 0 | 0.21 | 0.83 | 1.29 | 0.78 |
| 5.25 | 0.66 | 0.01 | 0.24 | 0.64 | 1.33 | 0.88 |
| 5.35 | 1.49 | 0.01 | 0.45 | 0.50 | 1.24 | 0.89 |
| 5.45 | 2.55 | 0.01 | 0.73 | 0.42 | 1.13 | 0.90 |
| 5.55 | 2.72 | 0.02 | 0.94 | 0.41 | 1.07 | 0.89 |
| 5.65 | 2.08 | 0.02 | 1.01 | 0.46 | 0.98 | 0.82 |
| 5.75 | 0.95 | 0.03 | 0.89 | 0.57 | 0.92 | 0.75 |
| 5.85 | 0.75 | 0.05 | 0.71 | 0.80 | 0.88 | 0.68 |
| 5.95 | 1.90 | 0.09 | 0.73 | 1.05 | 0.86 | 0.65 |

At 525 K:

| r (Å) | Co–Co | Co–Zn | Co–Ga | Zn–Zn | Zn–Ga | Ga–Ga |
| --- | --- | --- | --- | --- | --- | --- |
| 2.15 | 0 | 0 | 0.17 | 0 | 0 | 0 |
| 2.25 | 0 | 0 | 2.89 | 0 | 0.01 | 0 |
| 2.35 | 0 | 0 | 9.53 | 0.01 | 0.23 | 0.07 |
| 2.45 | 0 | 0 | 9.83 | 0.05 | 1.29 | 0.42 |
| 2.55 | 0 | 0 | 4.62 | 0.17 | 3.22 | 1.20 |
| 2.65 | 0 | 0 | 1.26 | 0.34 | 4.40 | 2.15 |
| 2.75 | 0 | 0 | 0.23 | 0.67 | 4.04 | 2.63 |
| 2.85 | 0 | 0 | 0.04 | 0.80 | 3.23 | 2.60 |
| 2.95 | 0 | 0 | 0 | 1.03 | 2.16 | 2.04 |
| 3.05 | 0 | 0 | 0 | 1.25 | 1.40 | 1.39 |
| 3.15 | 0 | 0 | 0 | 1.36 | 0.82 | 0.97 |
| 3.25 | 0 | 0 | 0 | 1.46 | 0.45 | 0.64 |
| 3.35 | 0 | 0 | 0 | 1.32 | 0.24 | 0.47 |
| 3.45 | 0 | 0 | 0 | 1.36 | 0.16 | 0.37 |
| 3.55 | 0 | 0.02 | 0 | 1.31 | 0.12 | 0.33 |
| 3.65 | 0 | 0.01 | 0 | 1.11 | 0.17 | 0.40 |
| 3.75 | 0 | 0.10 | 0 | 0.98 | 0.23 | 0.63 |
| 3.85 | 0 | 0.33 | 0 | 0.80 | 0.40 | 0.95 |
| 3.95 | 0 | 0.98 | 0.01 | 0.70 | 0.67 | 1.26 |
| 4.05 | 0 | 2.50 | 0.03 | 0.56 | 0.93 | 1.47 |
| 4.15 | 0 | 4.97 | 0.10 | 0.50 | 1.18 | 1.56 |
| 4.25 | 0 | 7.17 | 0.30 | 0.60 | 1.31 | 1.59 |
| 4.35 | 0 | 7.69 | 0.80 | 0.74 | 1.26 | 1.57 |
| 4.45 | 0 | 5.82 | 1.56 | 1.06 | 1.18 | 1.42 |
| 4.55 | 0 | 3.49 | 2.49 | 1.33 | 1.02 | 1.21 |
| 4.65 | 0 | 1.74 | 3.15 | 1.44 | 0.91 | 0.98 |
| 4.75 | 0 | 0.64 | 2.87 | 1.54 | 0.83 | 0.78 |
| 4.85 | 0 | 0.23 | 2.10 | 1.46 | 0.86 | 0.68 |
| 4.95 | 0.01 | 0.07 | 1.14 | 1.28 | 0.97 | 0.64 |
| 5.05 | 0.01 | 0.03 | 0.53 | 1.16 | 1.14 | 0.70 |
| 5.15 | 0.13 | 0.03 | 0.30 | 0.91 | 1.18 | 0.81 |
| 5.25 | 0.76 | 0.02 | 0.27 | 0.65 | 1.30 | 0.86 |
| 5.35 | 1.62 | 0.02 | 0.43 | 0.58 | 1.28 | 0.93 |
| 5.45 | 2.52 | 0.04 | 0.59 | 0.49 | 1.22 | 0.92 |
| 5.55 | 2.80 | 0.04 | 0.83 | 0.48 | 1.14 | 0.88 |
| 5.65 | 1.83 | 0.05 | 0.94 | 0.55 | 1.07 | 0.83 |
| 5.75 | 1.06 | 0.06 | 0.90 | 0.63 | 0.98 | 0.76 |
| 5.85 | 0.78 | 0.10 | 0.83 | 0.83 | 0.92 | 0.71 |
| 5.95 | 1.47 | 0.13 | 0.83 | 0.95 | 0.85 | 0.70 |

At 600 K:

| r (Å) | Co–Co | Co–Zn | Co–Ga | Zn–Zn | Zn–Ga | Ga–Ga |
| --- | --- | --- | --- | --- | --- | --- |
| 2.05 | 0 | 0 | 0.01 | 0 | 0 | 0 |
| 2.15 | 0 | 0 | 0.26 | 0 | 0 | 0 |
| 2.25 | 0 | 0 | 3.01 | 0 | 0.02 | 0.01 |
| 2.35 | 0 | 0 | 9.51 | 0.02 | 0.27 | 0.10 |
| 2.45 | 0 | 0 | 9.16 | 0.14 | 1.28 | 0.51 |
| 2.55 | 0 | 0 | 4.69 | 0.35 | 2.86 | 1.34 |
| 2.65 | 0 | 0 | 1.52 | 0.69 | 3.86 | 2.05 |
| 2.75 | 0 | 0.01 | 0.35 | 0.93 | 3.77 | 2.61 |
| 2.85 | 0 | 0.01 | 0.06 | 1.34 | 3.05 | 2.45 |
| 2.95 | 0 | 0 | 0.01 | 1.39 | 2.22 | 2.04 |
| 3.05 | 0 | 0 | 0.01 | 1.37 | 1.53 | 1.49 |
| 3.15 | 0 | 0 | 0 | 1.54 | 1.00 | 1.00 |
| 3.25 | 0 | 0 | 0 | 1.50 | 0.62 | 0.72 |
| 3.35 | 0 | 0 | 0 | 1.40 | 0.39 | 0.52 |
| 3.45 | 0 | 0 | 0 | 1.14 | 0.30 | 0.39 |
| 3.55 | 0 | 0.01 | 0 | 1.14 | 0.25 | 0.37 |
| 3.65 | 0 | 0.04 | 0 | 0.96 | 0.30 | 0.49 |
| 3.75 | 0 | 0.08 | 0.01 | 0.89 | 0.38 | 0.69 |
| 3.85 | 0 | 0.36 | 0.01 | 0.69 | 0.56 | 0.90 |
| 3.95 | 0 | 0.96 | 0.04 | 0.57 | 0.75 | 1.15 |
| 4.05 | 0 | 2.33 | 0.09 | 0.43 | 0.95 | 1.31 |
| 4.15 | 0 | 4.27 | 0.22 | 0.40 | 1.11 | 1.38 |
| 4.25 | 0 | 6.03 | 0.52 | 0.51 | 1.21 | 1.42 |
| 4.35 | 0 | 7.03 | 1.03 | 0.60 | 1.21 | 1.45 |
| 4.45 | 0 | 5.86 | 1.75 | 0.82 | 1.11 | 1.38 |
| 4.55 | 0 | 4.08 | 2.47 | 1.05 | 0.97 | 1.29 |
| 4.65 | 0 | 2.34 | 2.76 | 1.27 | 0.87 | 1.05 |
| 4.75 | 0 | 1.13 | 2.56 | 1.31 | 0.76 | 0.87 |
| 4.85 | 0 | 0.48 | 1.91 | 1.33 | 0.79 | 0.70 |
| 4.95 | 0.05 | 0.19 | 1.20 | 1.25 | 0.87 | 0.66 |
| 5.05 | 0.12 | 0.12 | 0.61 | 1.12 | 1.02 | 0.72 |
| 5.15 | 0.62 | 0.08 | 0.32 | 0.97 | 1.13 | 0.82 |
| 5.25 | 1.23 | 0.06 | 0.25 | 0.90 | 1.25 | 0.91 |
| 5.35 | 2.19 | 0.05 | 0.31 | 0.78 | 1.30 | 0.96 |
| 5.45 | 2.64 | 0.06 | 0.45 | 0.68 | 1.29 | 0.99 |
| 5.55 | 2.13 | 0.08 | 0.67 | 0.66 | 1.27 | 0.90 |
| 5.65 | 1.41 | 0.10 | 0.78 | 0.66 | 1.21 | 0.83 |
| 5.75 | 0.67 | 0.13 | 0.93 | 0.78 | 1.12 | 0.80 |
| 5.85 | 0.61 | 0.20 | 1.01 | 0.90 | 1.03 | 0.75 |
| 5.95 | 0.99 | 0.34 | 1.05 | 1.00 | 0.92 | 0.73 |

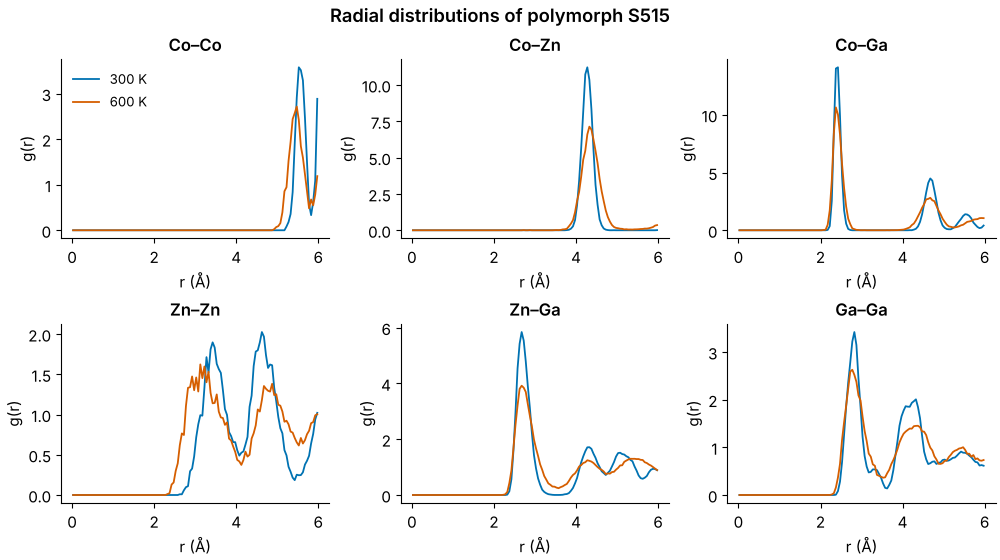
The radial distribution of each pair of elements in polymorph S515, at 300 and 600 K.

The number of neighbours is the integral of 4πr²ρ g(r) out to the minimum after the first peak, on the finer steps. A peak under 0.8 doesn't count, and a pair is left out unless g(r), smoothed, then falls to under 1 and under 0.6 of the peak within the range gathered.

| T (K) | Pair | Peak (Å) | Height | Minimum (Å) | Of the second round the first | Of the first round the second |
| --- | --- | --- | --- | --- | --- | --- |
| 300 | Co–Co | 5.53 | 3.6 | 5.85 | 2.01 | 2.01 |
| 375 | Co–Co | 5.48 | 3.1 | 5.85 | 2.02 | 2.02 |
| 450 | Co–Co | 5.58 | 2.8 | 5.85 | 2.00 | 2.00 |
| 525 | Co–Co | 5.53 | 3.0 | 5.85 | 2.03 | 2.03 |
| 600 | Co–Co | 5.48 | 2.7 | 5.85 | 2.02 | 2.02 |
| 300 | Co–Zn | 4.28 | 11.2 | 5.10 | 12.00 | 4.00 |
| 375 | Co–Zn | 4.28 | 9.7 | 5.15 | 12.00 | 4.00 |
| 450 | Co–Zn | 4.28 | 8.7 | 5.20 | 12.00 | 4.00 |
| 525 | Co–Zn | 4.33 | 7.9 | 5.30 | 12.01 | 4.00 |
| 600 | Co–Zn | 4.33 | 7.1 | 5.40 | 12.06 | 4.02 |
| 300 | Co–Ga | 2.43 | 14.1 | 2.90 | 8.00 | 1.00 |
| 375 | Co–Ga | 2.43 | 13.2 | 3.10 | 8.00 | 1.00 |
| 450 | Co–Ga | 2.38 | 11.9 | 3.10 | 8.00 | 1.00 |
| 525 | Co–Ga | 2.43 | 11.1 | 3.15 | 8.00 | 1.00 |
| 600 | Co–Ga | 2.38 | 10.6 | 3.25 | 8.00 | 1.00 |
| 300 | Zn–Zn | 3.43 | 1.9 | 4.15 | 3.05 | 3.05 |
| 375 | Zn–Zn | 3.38 | 1.7 | 4.15 | 3.08 | 3.08 |
| 450 | Zn–Zn | 3.33 | 1.7 | 4.15 | 3.14 | 3.14 |
| 525 | Zn–Zn | 3.23 | 1.6 | 4.15 | 3.16 | 3.16 |
| 600 | Zn–Zn | 3.12 | 1.6 | 4.15 | 3.21 | 3.21 |
| 300 | Zn–Ga | 2.68 | 5.8 | 3.55 | 8.00 | 3.00 |
| 375 | Zn–Ga | 2.68 | 5.3 | 3.60 | 8.01 | 3.00 |
| 450 | Zn–Ga | 2.68 | 4.8 | 3.60 | 8.02 | 3.01 |
| 525 | Zn–Ga | 2.68 | 4.5 | 3.55 | 7.99 | 2.99 |
| 600 | Zn–Ga | 2.68 | 3.9 | 3.60 | 8.04 | 3.02 |
| 300 | Ga–Ga | 2.83 | 3.4 | 3.65 | 6.03 | 6.03 |
| 375 | Ga–Ga | 2.83 | 3.1 | 3.60 | 6.01 | 6.01 |
| 450 | Ga–Ga | 2.78 | 2.9 | 3.60 | 6.04 | 6.04 |
| 525 | Ga–Ga | 2.78 | 2.7 | 3.55 | 5.98 | 5.98 |
| 600 | Ga–Ga | 2.78 | 2.6 | 3.55 | 6.09 | 6.09 |

### Vibrational spectra

Each element's spectrum is the power of the Fourier transform of its velocities, in overlapping windows of 4 ps, with the frequencies corrected for the time step. For comparison the 864 harmonic modes of the same box were found at 0 K by finite displacements, up to 8.4 THz, and none is imaginary beyond 0.3i THz. The difference between the two is from expansion and anharmonic motion.

The spectrum of Co in 1/THz, smoothed by a Gaussian of σ = 0.15 THz, up to 9.6 THz and without the empty rows:

| THz | Harmonic | 300 K | 375 K | 450 K | 525 K | 600 K |
| --- | --- | --- | --- | --- | --- | --- |
| 0.12 | 0.006 | 0.000 | 0.000 | 0.000 | 0.000 | 0.000 |
| 0.38 | 0.000 | 0.001 | 0.001 | 0.001 | 0.002 | 0.003 |
| 0.62 | 0.002 | 0.005 | 0.008 | 0.007 | 0.009 | 0.012 |
| 0.88 | 0.010 | 0.013 | 0.020 | 0.019 | 0.023 | 0.026 |
| 1.12 | 0.018 | 0.027 | 0.032 | 0.034 | 0.036 | 0.036 |
| 1.38 | 0.045 | 0.041 | 0.042 | 0.044 | 0.041 | 0.038 |
| 1.62 | 0.055 | 0.045 | 0.045 | 0.043 | 0.039 | 0.035 |
| 1.88 | 0.050 | 0.038 | 0.041 | 0.038 | 0.034 | 0.030 |
| 2.12 | 0.033 | 0.031 | 0.034 | 0.033 | 0.032 | 0.029 |
| 2.38 | 0.033 | 0.027 | 0.029 | 0.032 | 0.032 | 0.031 |
| 2.62 | 0.027 | 0.031 | 0.030 | 0.033 | 0.035 | 0.037 |
| 2.88 | 0.023 | 0.036 | 0.035 | 0.038 | 0.042 | 0.047 |
| 3.12 | 0.035 | 0.048 | 0.049 | 0.055 | 0.060 | 0.065 |
| 3.38 | 0.051 | 0.075 | 0.079 | 0.086 | 0.090 | 0.089 |
| 3.62 | 0.075 | 0.112 | 0.112 | 0.117 | 0.114 | 0.109 |
| 3.88 | 0.137 | 0.130 | 0.120 | 0.120 | 0.113 | 0.113 |
| 4.12 | 0.140 | 0.113 | 0.099 | 0.097 | 0.099 | 0.099 |
| 4.38 | 0.082 | 0.085 | 0.077 | 0.083 | 0.091 | 0.089 |
| 4.62 | 0.044 | 0.071 | 0.073 | 0.083 | 0.087 | 0.093 |
| 4.88 | 0.052 | 0.076 | 0.082 | 0.083 | 0.086 | 0.096 |
| 5.12 | 0.083 | 0.079 | 0.081 | 0.079 | 0.082 | 0.090 |
| 5.38 | 0.073 | 0.069 | 0.068 | 0.069 | 0.073 | 0.077 |
| 5.62 | 0.053 | 0.052 | 0.052 | 0.058 | 0.062 | 0.066 |
| 5.88 | 0.013 | 0.038 | 0.040 | 0.049 | 0.054 | 0.065 |
| 6.12 | 0.007 | 0.032 | 0.037 | 0.046 | 0.055 | 0.069 |
| 6.38 | 0.007 | 0.032 | 0.041 | 0.051 | 0.063 | 0.077 |
| 6.62 | 0.001 | 0.037 | 0.050 | 0.068 | 0.083 | 0.097 |
| 6.88 | 0.000 | 0.053 | 0.075 | 0.102 | 0.127 | 0.146 |
| 7.12 | 0.000 | 0.107 | 0.136 | 0.174 | 0.219 | 0.231 |
| 7.38 | 0.003 | 0.256 | 0.281 | 0.301 | 0.342 | 0.332 |
| 7.62 | 0.128 | 0.478 | 0.491 | 0.444 | 0.455 | 0.403 |
| 7.88 | 0.721 | 0.637 | 0.585 | 0.491 | 0.447 | 0.393 |
| 8.12 | 1.253 | 0.545 | 0.459 | 0.388 | 0.313 | 0.293 |
| 8.38 | 0.676 | 0.282 | 0.250 | 0.229 | 0.179 | 0.175 |
| 8.62 | 0.059 | 0.105 | 0.112 | 0.117 | 0.099 | 0.102 |
| 8.88 | 0.001 | 0.047 | 0.056 | 0.064 | 0.059 | 0.066 |
| 9.12 | 0.000 | 0.028 | 0.033 | 0.041 | 0.038 | 0.045 |
| 9.38 | 0.000 | 0.017 | 0.023 | 0.030 | 0.028 | 0.032 |
| 9.62 | 0.000 | 0.013 | 0.017 | 0.022 | 0.023 | 0.023 |

The spectrum of Zn in 1/THz, smoothed by a Gaussian of σ = 0.15 THz, up to 9.6 THz and without the empty rows:

| THz | Harmonic | 300 K | 375 K | 450 K | 525 K | 600 K |
| --- | --- | --- | --- | --- | --- | --- |
| 0.12 | 0.007 | 0.001 | 0.002 | 0.003 | 0.006 | 0.009 |
| 0.38 | 0.001 | 0.009 | 0.011 | 0.014 | 0.020 | 0.029 |
| 0.62 | 0.015 | 0.045 | 0.063 | 0.056 | 0.069 | 0.084 |
| 0.88 | 0.080 | 0.107 | 0.137 | 0.124 | 0.149 | 0.163 |
| 1.12 | 0.118 | 0.152 | 0.180 | 0.180 | 0.207 | 0.218 |
| 1.38 | 0.175 | 0.170 | 0.192 | 0.205 | 0.215 | 0.229 |
| 1.62 | 0.155 | 0.183 | 0.201 | 0.228 | 0.227 | 0.250 |
| 1.88 | 0.140 | 0.233 | 0.258 | 0.283 | 0.277 | 0.287 |
| 2.12 | 0.247 | 0.305 | 0.317 | 0.312 | 0.307 | 0.292 |
| 2.38 | 0.370 | 0.308 | 0.295 | 0.284 | 0.286 | 0.267 |
| 2.62 | 0.298 | 0.258 | 0.236 | 0.237 | 0.239 | 0.229 |
| 2.88 | 0.151 | 0.212 | 0.190 | 0.193 | 0.188 | 0.190 |
| 3.12 | 0.154 | 0.167 | 0.158 | 0.163 | 0.156 | 0.165 |
| 3.38 | 0.192 | 0.133 | 0.137 | 0.145 | 0.140 | 0.149 |
| 3.62 | 0.134 | 0.121 | 0.128 | 0.138 | 0.137 | 0.136 |
| 3.88 | 0.087 | 0.125 | 0.135 | 0.141 | 0.141 | 0.134 |
| 4.12 | 0.114 | 0.144 | 0.147 | 0.143 | 0.142 | 0.139 |
| 4.38 | 0.155 | 0.161 | 0.153 | 0.141 | 0.140 | 0.135 |
| 4.62 | 0.172 | 0.168 | 0.148 | 0.138 | 0.137 | 0.127 |
| 4.88 | 0.225 | 0.163 | 0.134 | 0.132 | 0.129 | 0.121 |
| 5.12 | 0.248 | 0.142 | 0.125 | 0.123 | 0.121 | 0.118 |
| 5.38 | 0.129 | 0.133 | 0.135 | 0.122 | 0.116 | 0.110 |
| 5.62 | 0.107 | 0.143 | 0.137 | 0.117 | 0.104 | 0.096 |
| 5.88 | 0.148 | 0.135 | 0.116 | 0.100 | 0.087 | 0.078 |
| 6.12 | 0.218 | 0.099 | 0.082 | 0.075 | 0.066 | 0.059 |
| 6.38 | 0.138 | 0.058 | 0.051 | 0.052 | 0.046 | 0.042 |
| 6.62 | 0.014 | 0.032 | 0.032 | 0.035 | 0.032 | 0.030 |
| 6.88 | 0.000 | 0.019 | 0.021 | 0.024 | 0.022 | 0.023 |
| 7.12 | 0.000 | 0.013 | 0.015 | 0.017 | 0.017 | 0.017 |
| 7.38 | 0.000 | 0.010 | 0.011 | 0.013 | 0.013 | 0.013 |
| 7.62 | 0.000 | 0.008 | 0.008 | 0.010 | 0.010 | 0.010 |
| 7.88 | 0.000 | 0.007 | 0.007 | 0.008 | 0.008 | 0.008 |
| 8.12 | 0.001 | 0.005 | 0.005 | 0.007 | 0.007 | 0.007 |
| 8.38 | 0.001 | 0.004 | 0.004 | 0.005 | 0.006 | 0.005 |
| 8.62 | 0.000 | 0.003 | 0.004 | 0.004 | 0.004 | 0.004 |
| 8.88 | 0.000 | 0.003 | 0.003 | 0.004 | 0.003 | 0.004 |
| 9.12 | 0.000 | 0.002 | 0.002 | 0.003 | 0.003 | 0.003 |
| 9.38 | 0.000 | 0.002 | 0.002 | 0.002 | 0.002 | 0.002 |
| 9.62 | 0.000 | 0.001 | 0.002 | 0.002 | 0.002 | 0.002 |

The spectrum of Ga in 1/THz, smoothed by a Gaussian of σ = 0.15 THz, up to 9.6 THz and without the empty rows:

| THz | Harmonic | 300 K | 375 K | 450 K | 525 K | 600 K |
| --- | --- | --- | --- | --- | --- | --- |
| 0.12 | 0.007 | 0.001 | 0.001 | 0.001 | 0.001 | 0.002 |
| 0.38 | 0.001 | 0.004 | 0.005 | 0.006 | 0.007 | 0.011 |
| 0.62 | 0.007 | 0.019 | 0.029 | 0.025 | 0.033 | 0.043 |
| 0.88 | 0.037 | 0.046 | 0.066 | 0.062 | 0.079 | 0.100 |
| 1.12 | 0.054 | 0.075 | 0.095 | 0.104 | 0.127 | 0.153 |
| 1.38 | 0.093 | 0.104 | 0.126 | 0.147 | 0.163 | 0.182 |
| 1.62 | 0.097 | 0.141 | 0.171 | 0.186 | 0.190 | 0.190 |
| 1.88 | 0.111 | 0.192 | 0.216 | 0.208 | 0.205 | 0.194 |
| 2.12 | 0.213 | 0.224 | 0.223 | 0.208 | 0.207 | 0.198 |
| 2.38 | 0.257 | 0.218 | 0.204 | 0.202 | 0.205 | 0.200 |
| 2.62 | 0.224 | 0.205 | 0.190 | 0.198 | 0.195 | 0.196 |
| 2.88 | 0.164 | 0.199 | 0.184 | 0.192 | 0.183 | 0.188 |
| 3.12 | 0.186 | 0.198 | 0.189 | 0.194 | 0.186 | 0.188 |
| 3.38 | 0.223 | 0.203 | 0.203 | 0.205 | 0.200 | 0.193 |
| 3.62 | 0.218 | 0.214 | 0.220 | 0.219 | 0.216 | 0.202 |
| 3.88 | 0.215 | 0.226 | 0.230 | 0.224 | 0.217 | 0.207 |
| 4.12 | 0.256 | 0.227 | 0.217 | 0.210 | 0.198 | 0.193 |
| 4.38 | 0.233 | 0.209 | 0.192 | 0.188 | 0.178 | 0.173 |
| 4.62 | 0.197 | 0.186 | 0.172 | 0.166 | 0.163 | 0.155 |
| 4.88 | 0.194 | 0.168 | 0.153 | 0.147 | 0.147 | 0.141 |
| 5.12 | 0.204 | 0.150 | 0.138 | 0.134 | 0.134 | 0.130 |
| 5.38 | 0.145 | 0.140 | 0.134 | 0.127 | 0.125 | 0.118 |
| 5.62 | 0.164 | 0.130 | 0.122 | 0.117 | 0.111 | 0.102 |
| 5.88 | 0.106 | 0.107 | 0.098 | 0.098 | 0.092 | 0.086 |
| 6.12 | 0.101 | 0.084 | 0.077 | 0.077 | 0.071 | 0.070 |
| 6.38 | 0.110 | 0.062 | 0.059 | 0.058 | 0.054 | 0.055 |
| 6.62 | 0.030 | 0.039 | 0.040 | 0.040 | 0.040 | 0.043 |
| 6.88 | 0.001 | 0.022 | 0.026 | 0.028 | 0.030 | 0.035 |
| 7.12 | 0.000 | 0.017 | 0.021 | 0.024 | 0.029 | 0.033 |
| 7.38 | 0.000 | 0.021 | 0.025 | 0.027 | 0.033 | 0.034 |
| 7.62 | 0.006 | 0.031 | 0.035 | 0.034 | 0.038 | 0.037 |
| 7.88 | 0.035 | 0.040 | 0.040 | 0.037 | 0.037 | 0.035 |
| 8.12 | 0.064 | 0.036 | 0.033 | 0.030 | 0.028 | 0.027 |
| 8.38 | 0.036 | 0.020 | 0.020 | 0.020 | 0.018 | 0.019 |
| 8.62 | 0.003 | 0.009 | 0.011 | 0.012 | 0.011 | 0.012 |
| 8.88 | 0.000 | 0.005 | 0.006 | 0.007 | 0.008 | 0.009 |
| 9.12 | 0.000 | 0.004 | 0.004 | 0.005 | 0.006 | 0.007 |
| 9.38 | 0.000 | 0.003 | 0.003 | 0.004 | 0.004 | 0.005 |
| 9.62 | 0.000 | 0.002 | 0.003 | 0.003 | 0.004 | 0.004 |

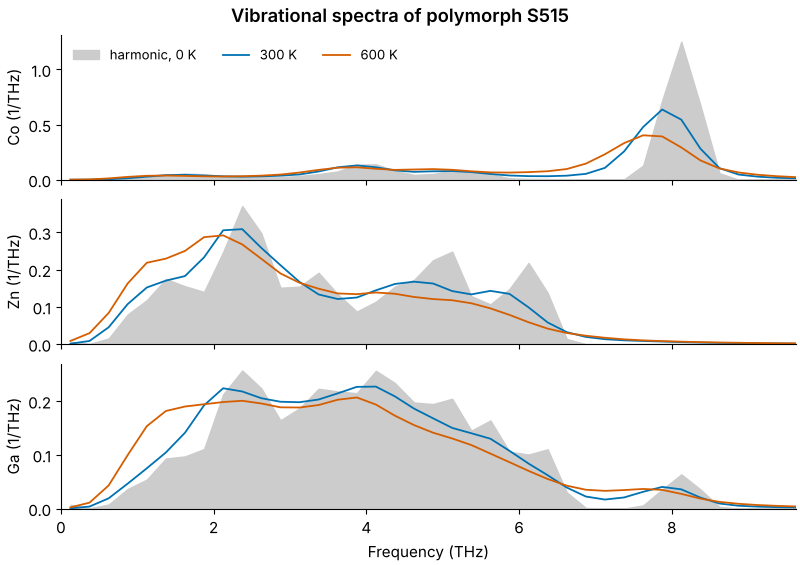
Each element's vibrational spectrum in polymorph S515, from its velocities at 300 and 600 K, over the harmonic spectrum of the same box at 0 K (grey). Each curve has an area of 1.

Each element's mean frequency is the first moment of its spectrum before smoothing, from 0.2 THz to a quarter above the highest harmonic mode. Broad tails count in it, so it can rise while the peaks fall. The table has it in THz, with the error from the scatter between parts of the run, and its change from the harmonic one.

| Element | Harmonic | 300 K | 375 K | 450 K | 525 K | 600 K |
| --- | --- | --- | --- | --- | --- | --- |
| Co | 6.84 | 6.59 ± 0.05 (−3.6%) | 6.55 ± 0.02 (−4.3%) | 6.47 ± 0.01 (−5.3%) | 6.39 ± 0.03 (−6.5%) | 6.36 ± 0.03 (−7.0%) |
| Zn | 3.58 | 3.40 ± 0.01 (−5.2%) | 3.28 ± 0.02 (−8.5%) | 3.24 ± 0.01 (−9.5%) | 3.16 ± 0.01 (−11.8%) | 3.09 ± 0.03 (−13.9%) |
| Ga | 3.92 | 3.82 ± 0.01 (−2.7%) | 3.74 ± 0.02 (−4.7%) | 3.72 ± 0.01 (−5.1%) | 3.67 ± 0.02 (−6.3%) | 3.63 ± 0.02 (−7.5%) |

## The melt of Zn3Ga8Co

Classical molecular dynamics of the melt in a learned interatomic potential, with diffusion from mean squared displacements and viscosity from the Green–Kubo relation. A melt has no memory of a polymorph, so this holds for the composition. The box holds 288 atoms for 82 ps, so the melt cannot part into two liquids or lose a gas as a real one might, and diffusion in so small a box is somewhat too slow. The nuclei are classical, and the potential has no explicit electrons.

A box of 288 atoms was melted at 995 K and drawn out into a cube. Copies were run at 1.05, 1.2 and 1.35 times 640 K, from which a slab of polymorph S515 showed signs of melting beside its melt in the runs on the crystal. The melting point may lie well below that. Each settled for 12 ps and was measured for 20 ps at zero pressure, and then ran for 50 ps at its mean volume with a weak thermostat. The time step was 3 fs.

A run is left out if it swelled to over 2.5 times the volume of the crystal at rest, as when something boils off, or if its volume drifted steadily by over 6% from the first three tenths of the measured stretch to the last three. So is any run hotter than one that swelled.

| T (K) | Volume over the crystal's | Drift (%) | Kept |
| --- | --- | --- | --- |
| 670 | 1.05 ± 0.01 | 0.0 | yes |
| 770 | 1.06 ± 0.01 | 0.3 | yes |
| 860 | 1.07 ± 0.01 | -0.7 | yes |

### Density and heat capacity

The enthalpy is measured from the crystal at rest, whose volume is 17.02 Å³ per atom. Errors are from five blocks, and are doubled, since a melt's blocks are correlated. The density is 1.66054 × 67.738/V, where 67.738 is the mean atomic mass.

| T set (K) | T found (K) | Enthalpy (meV/atom) | V (Å³/atom) | Density (g/cm³) |
| --- | --- | --- | --- | --- |
| 670 | 671 | 244.5 ± 4.7 | 17.79 ± 0.01 | 6.322 ± 0.005 |
| 770 | 778 | 279.3 ± 2.3 | 17.99 ± 0.02 | 6.251 ± 0.006 |
| 860 | 861 | 309.5 ± 2.0 | 18.20 ± 0.05 | 6.180 ± 0.018 |

A melt that is still settling, or boiling, shows a drift. These are successive tenths of each measured stretch, as the enthalpy and V.

| Tenth | 670 K | 770 K | 860 K |
| --- | --- | --- | --- |
| 1 | 243.1, 17.78 | 280.7, 17.99 | 305.2, 18.26 |
| 2 | 248.0, 17.77 | 278.2, 17.95 | 315.2, 18.27 |
| 3 | 248.3, 17.79 | 276.1, 17.93 | 315.0, 18.32 |
| 4 | 243.0, 17.80 | 283.9, 18.05 | 311.1, 18.23 |
| 5 | 244.4, 17.73 | 281.1, 17.97 | 314.4, 18.20 |
| 6 | 252.3, 17.86 | 277.5, 17.99 | 301.3, 18.13 |
| 7 | 250.1, 17.84 | 280.7, 17.98 | 303.2, 18.18 |
| 8 | 245.1, 17.79 | 284.2, 18.06 | 312.2, 18.13 |
| 9 | 233.9, 17.76 | 278.9, 18.06 | 308.6, 18.17 |
| 10 | 236.8, 17.80 | 271.4, 17.95 | 309.2, 18.14 |

A straight line's slope is Σ (T − T̄) y / Σ (T − T̄)², with the temperatures found, and its error is from the points' errors or their scatter, whichever is larger. With y = ln V the expansion is 2.16/18146 = 119 ± 15 × 10⁻⁶/K, and with y the enthalpy the heat capacity is 6197/18146 = 0.3415 meV/K per atom, or 3.96 ± 0.32 k.

### Structure

g(r) is the density of one element's atoms at a distance r from another's, over their mean density. It was gathered in steps of 0.05 Å, and is printed in steps of 0.1 Å from the first that isn't empty.

At 670 K:

| r (Å) | Co–Co | Co–Zn | Co–Ga | Zn–Zn | Zn–Ga | Ga–Ga |
| --- | --- | --- | --- | --- | --- | --- |
| 2.15 | 0 | 0.02 | 0.21 | 0.01 | 0 | 0 |
| 2.25 | 0.02 | 0.30 | 1.91 | 0.04 | 0.06 | 0.01 |
| 2.35 | 0.06 | 1.65 | 5.19 | 0.48 | 0.39 | 0.12 |
| 2.45 | 0.07 | 3.03 | 6.33 | 1.42 | 1.28 | 0.61 |
| 2.55 | 0.15 | 3.43 | 4.60 | 2.25 | 2.32 | 1.38 |
| 2.65 | 0.35 | 2.66 | 2.70 | 2.75 | 2.83 | 2.04 |
| 2.75 | 0.59 | 1.60 | 1.39 | 2.43 | 2.77 | 2.39 |
| 2.85 | 0.41 | 0.97 | 0.69 | 1.96 | 2.33 | 2.25 |
| 2.95 | 0.37 | 0.66 | 0.38 | 1.55 | 1.86 | 2.03 |
| 3.05 | 0.34 | 0.36 | 0.23 | 1.14 | 1.48 | 1.69 |
| 3.15 | 0.21 | 0.25 | 0.14 | 1.00 | 1.21 | 1.38 |
| 3.25 | 0.21 | 0.22 | 0.13 | 0.80 | 0.96 | 1.15 |
| 3.35 | 0.12 | 0.17 | 0.10 | 0.64 | 0.83 | 1.00 |
| 3.45 | 0.06 | 0.20 | 0.13 | 0.67 | 0.76 | 0.90 |
| 3.55 | 0.11 | 0.21 | 0.14 | 0.57 | 0.69 | 0.79 |
| 3.65 | 0.04 | 0.26 | 0.20 | 0.55 | 0.66 | 0.76 |
| 3.75 | 0.12 | 0.38 | 0.24 | 0.54 | 0.63 | 0.74 |
| 3.85 | 0.19 | 0.46 | 0.35 | 0.57 | 0.65 | 0.71 |
| 3.95 | 0.24 | 0.74 | 0.52 | 0.67 | 0.69 | 0.71 |
| 4.05 | 0.35 | 0.91 | 0.72 | 0.68 | 0.72 | 0.75 |
| 4.15 | 0.52 | 1.22 | 0.99 | 0.79 | 0.78 | 0.77 |
| 4.25 | 0.90 | 1.47 | 1.21 | 0.86 | 0.86 | 0.84 |
| 4.35 | 1.10 | 1.69 | 1.46 | 0.93 | 0.93 | 0.91 |
| 4.45 | 1.94 | 1.83 | 1.61 | 0.97 | 1.02 | 0.98 |
| 4.55 | 2.71 | 1.87 | 1.70 | 1.10 | 1.07 | 1.02 |
| 4.65 | 3.62 | 1.87 | 1.59 | 1.06 | 1.09 | 1.06 |
| 4.75 | 3.52 | 1.84 | 1.56 | 1.10 | 1.11 | 1.05 |
| 4.85 | 2.92 | 1.60 | 1.45 | 1.07 | 1.12 | 1.03 |
| 4.95 | 1.95 | 1.53 | 1.32 | 1.10 | 1.11 | 1.01 |
| 5.05 | 1.23 | 1.31 | 1.17 | 1.08 | 1.10 | 1.01 |
| 5.15 | 0.82 | 1.12 | 1.02 | 1.08 | 1.10 | 1.03 |
| 5.25 | 0.43 | 0.89 | 0.91 | 1.05 | 1.11 | 1.05 |
| 5.35 | 0.29 | 0.78 | 0.80 | 1.05 | 1.11 | 1.03 |
| 5.45 | 0.23 | 0.68 | 0.70 | 0.98 | 1.09 | 1.06 |
| 5.55 | 0.22 | 0.62 | 0.68 | 0.98 | 1.04 | 1.05 |
| 5.65 | 0.23 | 0.61 | 0.63 | 0.90 | 1.04 | 1.05 |
| 5.75 | 0.25 | 0.58 | 0.64 | 0.95 | 1.01 | 1.02 |
| 5.85 | 0.49 | 0.60 | 0.64 | 0.89 | 0.97 | 1.01 |
| 5.95 | 0.56 | 0.67 | 0.71 | 0.92 | 0.97 | 0.99 |

At 770 K:

| r (Å) | Co–Co | Co–Zn | Co–Ga | Zn–Zn | Zn–Ga | Ga–Ga |
| --- | --- | --- | --- | --- | --- | --- |
| 2.05 | 0 | 0 | 0.01 | 0 | 0 | 0 |
| 2.15 | 0 | 0.01 | 0.28 | 0 | 0.01 | 0 |
| 2.25 | 0 | 0.47 | 1.94 | 0.12 | 0.07 | 0.02 |
| 2.35 | 0.08 | 1.51 | 4.89 | 0.54 | 0.46 | 0.17 |
| 2.45 | 0.15 | 2.90 | 5.84 | 1.43 | 1.41 | 0.67 |
| 2.55 | 0.40 | 2.96 | 4.50 | 2.34 | 2.31 | 1.42 |
| 2.65 | 1.03 | 2.51 | 2.77 | 2.51 | 2.69 | 2.04 |
| 2.75 | 1.10 | 1.48 | 1.59 | 2.38 | 2.55 | 2.28 |
| 2.85 | 1.22 | 1.10 | 0.86 | 1.98 | 2.22 | 2.24 |
| 2.95 | 1.02 | 0.61 | 0.53 | 1.54 | 1.84 | 1.91 |
| 3.05 | 0.82 | 0.44 | 0.32 | 1.33 | 1.43 | 1.65 |
| 3.15 | 0.56 | 0.33 | 0.25 | 1.03 | 1.22 | 1.39 |
| 3.25 | 0.39 | 0.31 | 0.16 | 0.92 | 0.97 | 1.18 |
| 3.35 | 0.29 | 0.28 | 0.14 | 0.81 | 0.84 | 1.03 |
| 3.45 | 0.30 | 0.22 | 0.17 | 0.68 | 0.74 | 0.92 |
| 3.55 | 0.21 | 0.24 | 0.19 | 0.63 | 0.71 | 0.83 |
| 3.65 | 0.19 | 0.29 | 0.22 | 0.63 | 0.68 | 0.77 |
| 3.75 | 0.22 | 0.36 | 0.30 | 0.61 | 0.67 | 0.75 |
| 3.85 | 0.38 | 0.43 | 0.40 | 0.67 | 0.67 | 0.74 |
| 3.95 | 0.37 | 0.63 | 0.53 | 0.70 | 0.71 | 0.73 |
| 4.05 | 0.56 | 0.77 | 0.73 | 0.71 | 0.73 | 0.76 |
| 4.15 | 0.80 | 1.02 | 0.93 | 0.75 | 0.79 | 0.81 |
| 4.25 | 1.16 | 1.30 | 1.21 | 0.87 | 0.84 | 0.84 |
| 4.35 | 1.46 | 1.51 | 1.36 | 0.90 | 0.91 | 0.90 |
| 4.45 | 1.74 | 1.65 | 1.55 | 0.96 | 1.00 | 0.96 |
| 4.55 | 2.65 | 1.63 | 1.63 | 1.07 | 1.05 | 1.00 |
| 4.65 | 3.24 | 1.68 | 1.62 | 1.07 | 1.09 | 1.04 |
| 4.75 | 3.09 | 1.69 | 1.54 | 1.10 | 1.08 | 1.04 |
| 4.85 | 2.38 | 1.53 | 1.51 | 1.11 | 1.10 | 1.03 |
| 4.95 | 1.83 | 1.40 | 1.34 | 1.12 | 1.12 | 1.02 |
| 5.05 | 1.22 | 1.21 | 1.26 | 1.11 | 1.10 | 1.03 |
| 5.15 | 0.82 | 1.09 | 1.07 | 1.11 | 1.12 | 1.03 |
| 5.25 | 0.54 | 0.97 | 0.94 | 1.14 | 1.13 | 1.05 |
| 5.35 | 0.41 | 0.83 | 0.86 | 1.05 | 1.07 | 1.04 |
| 5.45 | 0.36 | 0.76 | 0.79 | 1.02 | 1.07 | 1.05 |
| 5.55 | 0.34 | 0.68 | 0.74 | 1.01 | 1.05 | 1.05 |
| 5.65 | 0.25 | 0.65 | 0.69 | 0.94 | 1.02 | 1.02 |
| 5.75 | 0.38 | 0.65 | 0.67 | 0.91 | 0.99 | 1.02 |
| 5.85 | 0.44 | 0.67 | 0.70 | 0.92 | 0.96 | 0.99 |
| 5.95 | 0.55 | 0.69 | 0.71 | 0.90 | 0.96 | 1.00 |

At 860 K:

| r (Å) | Co–Co | Co–Zn | Co–Ga | Zn–Zn | Zn–Ga | Ga–Ga |
| --- | --- | --- | --- | --- | --- | --- |
| 2.05 | 0 | 0 | 0.02 | 0 | 0 | 0 |
| 2.15 | 0.02 | 0.05 | 0.35 | 0.02 | 0.01 | 0 |
| 2.25 | 0.02 | 0.47 | 2.18 | 0.15 | 0.10 | 0.03 |
| 2.35 | 0.08 | 1.74 | 4.75 | 0.71 | 0.53 | 0.21 |
| 2.45 | 0.17 | 2.79 | 5.38 | 1.60 | 1.42 | 0.72 |
| 2.55 | 0.56 | 2.99 | 4.22 | 2.31 | 2.20 | 1.48 |
| 2.65 | 0.66 | 2.63 | 2.63 | 2.61 | 2.57 | 2.01 |
| 2.75 | 0.56 | 1.70 | 1.63 | 2.36 | 2.41 | 2.25 |
| 2.85 | 0.69 | 1.25 | 0.95 | 2.04 | 2.18 | 2.11 |
| 2.95 | 0.53 | 0.76 | 0.57 | 1.68 | 1.76 | 1.91 |
| 3.05 | 0.63 | 0.47 | 0.38 | 1.33 | 1.43 | 1.63 |
| 3.15 | 0.29 | 0.37 | 0.29 | 1.08 | 1.17 | 1.39 |
| 3.25 | 0.24 | 0.33 | 0.23 | 0.97 | 0.97 | 1.18 |
| 3.35 | 0.18 | 0.27 | 0.20 | 0.83 | 0.86 | 1.05 |
| 3.45 | 0.15 | 0.28 | 0.22 | 0.77 | 0.77 | 0.91 |
| 3.55 | 0.15 | 0.29 | 0.25 | 0.69 | 0.71 | 0.85 |
| 3.65 | 0.12 | 0.31 | 0.26 | 0.61 | 0.69 | 0.81 |
| 3.75 | 0.15 | 0.42 | 0.33 | 0.65 | 0.67 | 0.78 |
| 3.85 | 0.35 | 0.48 | 0.42 | 0.67 | 0.69 | 0.76 |
| 3.95 | 0.43 | 0.63 | 0.57 | 0.74 | 0.71 | 0.75 |
| 4.05 | 0.52 | 0.81 | 0.77 | 0.74 | 0.74 | 0.78 |
| 4.15 | 0.73 | 0.98 | 0.95 | 0.82 | 0.78 | 0.81 |
| 4.25 | 1.10 | 1.21 | 1.16 | 0.90 | 0.84 | 0.85 |
| 4.35 | 1.45 | 1.43 | 1.33 | 0.99 | 0.91 | 0.90 |
| 4.45 | 2.00 | 1.50 | 1.47 | 1.01 | 0.96 | 0.96 |
| 4.55 | 2.57 | 1.54 | 1.52 | 1.05 | 1.02 | 1.00 |
| 4.65 | 3.65 | 1.68 | 1.57 | 1.18 | 1.04 | 1.02 |
| 4.75 | 3.09 | 1.51 | 1.53 | 1.18 | 1.08 | 1.05 |
| 4.85 | 2.90 | 1.45 | 1.47 | 1.21 | 1.07 | 1.05 |
| 4.95 | 2.10 | 1.34 | 1.34 | 1.23 | 1.11 | 1.02 |
| 5.05 | 1.52 | 1.21 | 1.24 | 1.19 | 1.08 | 1.03 |
| 5.15 | 1.12 | 1.05 | 1.10 | 1.19 | 1.09 | 1.04 |
| 5.25 | 0.80 | 0.98 | 0.99 | 1.13 | 1.10 | 1.03 |
| 5.35 | 0.58 | 0.80 | 0.90 | 1.10 | 1.05 | 1.05 |
| 5.45 | 0.50 | 0.71 | 0.80 | 1.05 | 1.04 | 1.06 |
| 5.55 | 0.41 | 0.72 | 0.76 | 1.03 | 1.03 | 1.05 |
| 5.65 | 0.50 | 0.63 | 0.71 | 1.01 | 0.99 | 1.02 |
| 5.75 | 0.46 | 0.60 | 0.71 | 0.97 | 0.99 | 1.02 |
| 5.85 | 0.55 | 0.68 | 0.72 | 0.95 | 0.96 | 1.00 |
| 5.95 | 0.66 | 0.71 | 0.74 | 0.93 | 0.96 | 1.00 |

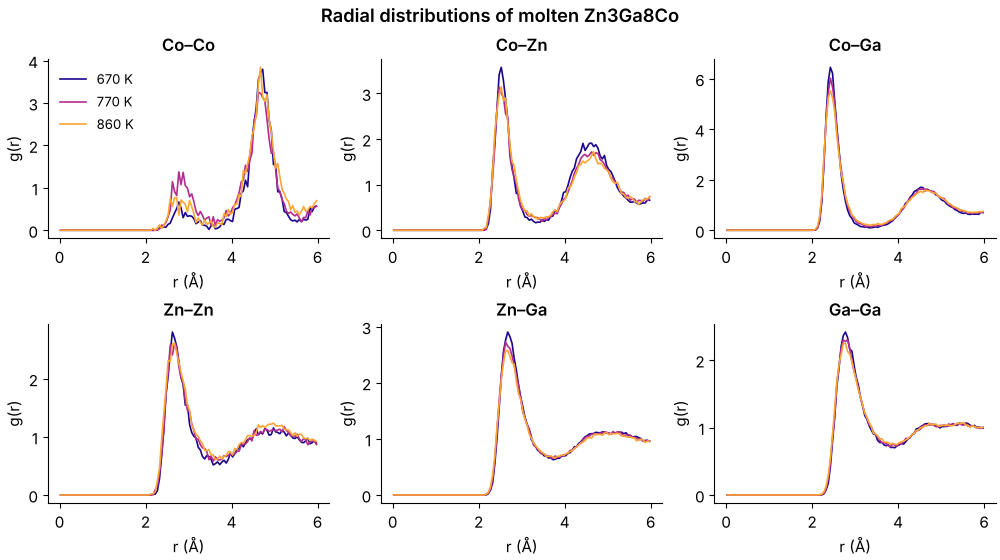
The radial distribution of each pair of elements in molten Zn3Ga8Co, at 670, 770 and 860 K.

The number of neighbours is the integral of 4πr²ρ g(r) out to the minimum after the first peak, on the finer steps. A peak under 0.8 doesn't count, and a pair is left out unless g(r), smoothed, then falls to under 1 and under 0.6 of the peak within the range gathered.

| T (K) | Pair | Peak (Å) | Height | Minimum (Å) | Of the second round the first | Of the first round the second |
| --- | --- | --- | --- | --- | --- | --- |
| 670 | Co–Co | 4.73 | 3.8 | 5.55 | 3.17 | 3.17 |
| 770 | Co–Co | 2.78 | 1.4 | 3.65 | 0.38 | 0.38 |
| 860 | Co–Co | 4.67 | 3.8 | 5.60 | 3.57 | 3.57 |
| 670 | Co–Zn | 2.53 | 3.6 | 3.40 | 1.87 | 0.62 |
| 770 | Co–Zn | 2.48 | 3.1 | 3.50 | 1.86 | 0.62 |
| 860 | Co–Zn | 2.53 | 3.1 | 3.40 | 1.92 | 0.64 |
| 670 | Co–Ga | 2.43 | 6.5 | 3.40 | 7.14 | 0.89 |
| 770 | Co–Ga | 2.43 | 6.0 | 3.40 | 7.18 | 0.90 |
| 860 | Co–Ga | 2.43 | 5.5 | 3.40 | 7.06 | 0.88 |
| 670 | Zn–Zn | 2.62 | 2.8 | 3.70 | 2.68 | 2.68 |
| 770 | Zn–Zn | 2.68 | 2.6 | 3.70 | 2.76 | 2.76 |
| 860 | Zn–Zn | 2.68 | 2.6 | 3.70 | 2.86 | 2.86 |
| 670 | Zn–Ga | 2.68 | 2.9 | 3.80 | 8.56 | 3.21 |
| 770 | Zn–Ga | 2.62 | 2.7 | 3.75 | 8.15 | 3.06 |
| 860 | Zn–Ga | 2.68 | 2.6 | 3.80 | 8.15 | 3.06 |
| 670 | Ga–Ga | 2.78 | 2.4 | 3.90 | 8.76 | 8.76 |
| 770 | Ga–Ga | 2.83 | 2.3 | 3.85 | 8.44 | 8.44 |
| 860 | Ga–Ga | 2.78 | 2.2 | 3.95 | 8.92 | 8.92 |

### Diffusion

The mean squared displacement of Co, in Å²:

| Time (ps) | 670 K | 770 K | 860 K |
| --- | --- | --- | --- |
| 0.1 | 0.11 | 0.14 | 0.16 |
| 0.2 | 0.15 | 0.20 | 0.25 |
| 0.3 | 0.18 | 0.24 | 0.31 |
| 0.4 | 0.22 | 0.30 | 0.39 |
| 0.7 | 0.32 | 0.46 | 0.61 |
| 1.2 | 0.45 | 0.67 | 0.94 |
| 1.9 | 0.62 | 0.92 | 1.37 |
| 3.1 | 0.89 | 1.41 | 2.14 |
| 5.0 | 1.33 | 2.10 | 3.30 |
| 7.5 | 1.97 | 3.08 | 5.05 |
| 10.0 | 2.56 | 4.16 | 6.68 |
| 12.5 | 3.17 | 5.15 | 8.16 |
| 15.0 | 3.88 | 6.07 | 9.95 |
| 17.5 | 4.45 | 7.04 | 11.56 |
| 20.0 | 5.00 | 8.51 | 12.83 |

The mean squared displacement of Zn, in Å²:

| Time (ps) | 670 K | 770 K | 860 K |
| --- | --- | --- | --- |
| 0.1 | 0.18 | 0.20 | 0.23 |
| 0.2 | 0.40 | 0.47 | 0.53 |
| 0.3 | 0.59 | 0.72 | 0.84 |
| 0.4 | 0.77 | 0.95 | 1.13 |
| 0.7 | 1.21 | 1.59 | 1.96 |
| 1.2 | 1.87 | 2.61 | 3.26 |
| 1.9 | 2.73 | 4.00 | 5.07 |
| 3.1 | 4.13 | 6.38 | 8.20 |
| 5.0 | 6.21 | 10.26 | 13.32 |
| 7.5 | 8.93 | 15.52 | 20.37 |
| 10.0 | 11.68 | 20.34 | 26.81 |
| 12.5 | 14.15 | 25.03 | 32.93 |
| 15.0 | 16.77 | 29.69 | 39.57 |
| 17.5 | 19.43 | 34.54 | 45.82 |
| 20.0 | 22.06 | 39.63 | 52.32 |

The mean squared displacement of Ga, in Å²:

| Time (ps) | 670 K | 770 K | 860 K |
| --- | --- | --- | --- |
| 0.1 | 0.16 | 0.19 | 0.21 |
| 0.2 | 0.36 | 0.42 | 0.50 |
| 0.3 | 0.53 | 0.64 | 0.76 |
| 0.4 | 0.68 | 0.84 | 1.02 |
| 0.7 | 1.06 | 1.38 | 1.73 |
| 1.2 | 1.60 | 2.20 | 2.83 |
| 1.9 | 2.34 | 3.33 | 4.35 |
| 3.1 | 3.54 | 5.26 | 6.98 |
| 5.0 | 5.38 | 8.28 | 11.09 |
| 7.5 | 7.85 | 12.47 | 16.57 |
| 10.0 | 10.31 | 16.52 | 21.84 |
| 12.5 | 12.70 | 20.44 | 27.24 |
| 15.0 | 15.15 | 24.44 | 32.81 |
| 17.5 | 17.46 | 28.07 | 38.20 |
| 20.0 | 19.65 | 32.02 | 43.87 |

D is a sixth of the slope between a tenth and four tenths of the run, with an error from resampling the atoms. The table has it in 10⁻⁵ cm²/s, which is a tenth of an Å²/ps.

| Element | 670 K | 770 K | 860 K |
| --- | --- | --- | --- |
| Co | 0.41 ± 0.07 | 0.69 ± 0.12 | 1.07 ± 0.12 |
| Zn | 1.75 ± 0.11 | 3.22 ± 0.23 | 4.29 ± 0.32 |
| Ga | 1.59 ± 0.10 | 2.62 ± 0.13 | 3.62 ± 0.21 |

### Viscosity

The viscosity is V/kT times the integral of a shear stress's correlation with itself. Five independent shear stresses were followed, each in two halves of the run, and the error is the standard error of those ten. The table has the integral in mPa s against its upper limit.

| Limit (ps) | 670 K | 770 K | 860 K |
| --- | --- | --- | --- |
| 0.2 | 2.35 ± 0.17 | 1.90 ± 0.15 | 1.71 ± 0.11 |
| 0.4 | 3.10 ± 0.28 | 2.43 ± 0.26 | 1.99 ± 0.19 |
| 0.6 | 3.66 ± 0.39 | 2.82 ± 0.34 | 2.13 ± 0.22 |
| 0.8 | 4.10 ± 0.52 | 3.06 ± 0.38 | 2.16 ± 0.22 |
| 1.0 | 4.48 ± 0.66 | 3.29 ± 0.41 | 2.16 ± 0.19 |
| 1.2 | 4.76 ± 0.78 | 3.54 ± 0.42 | 2.16 ± 0.17 |
| 1.4 | 5.08 ± 0.87 | 3.73 ± 0.41 | 2.16 ± 0.21 |
| 1.6 | 5.41 ± 0.96 | 3.88 ± 0.38 | 2.24 ± 0.22 |
| 1.8 | 5.62 ± 1.01 | 3.83 ± 0.36 | 2.25 ± 0.26 |
| 2.0 | 5.67 ± 1.08 | 3.79 ± 0.34 | 2.34 ± 0.27 |
| 2.2 | 5.87 ± 1.21 | 3.68 ± 0.31 | 2.40 ± 0.29 |
| 2.4 | 5.96 ± 1.33 | 3.57 ± 0.26 | 2.30 ± 0.31 |
| 2.6 | 6.05 ± 1.44 | 3.65 ± 0.27 | 2.21 ± 0.30 |
| 2.8 | 6.09 ± 1.56 | 3.65 ± 0.30 | 2.10 ± 0.27 |
| 3.0 | 6.00 ± 1.70 | 3.68 ± 0.34 | 2.07 ± 0.26 |
| 3.2 | 6.04 ± 1.76 | 3.69 ± 0.38 | 2.09 ± 0.28 |
| 3.4 | 6.16 ± 1.83 | 3.61 ± 0.41 | 2.13 ± 0.30 |
| 3.6 | 6.30 ± 1.90 | 3.49 ± 0.40 | 2.01 ± 0.29 |
| 3.8 | 6.40 ± 2.02 | 3.35 ± 0.42 | 1.93 ± 0.32 |
| 4.0 | 6.48 ± 2.11 | 3.43 ± 0.44 | 1.89 ± 0.34 |

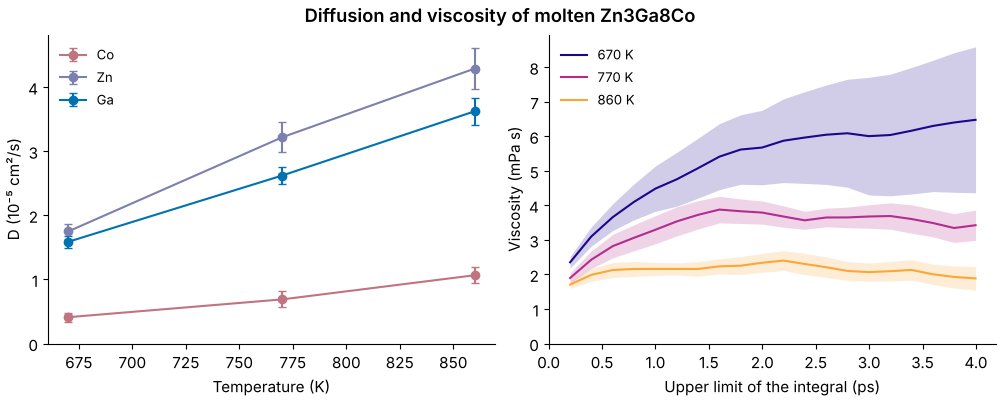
Each element's diffusion coefficient in molten Zn3Ga8Co against temperature (left), and the Green–Kubo integral of its shear stress with its standard error (right). Its noise grows with the limit, so a viscosity is read from the first stretch that rises by under 15%, if there is one, and leaves out any later drift.

Noise grows with the limit, so the value taken is the mean over the first stretch, from 0.6, 1, 1.4 or 2 ps to twice that, in which the integral rises by under 15%. Half that stretch's change is added to its error in quadrature. Failing such a stretch the last is used, and gives only a lower limit if the rise is larger than the error. At 670 K it is 6.09 ± 1.68 mPa s, from 2 to 4 ps. At 770 K it is 3.72 ± 0.33 mPa s, from 1.4 to 2.8 ps. At 860 K it is 2.15 ± 0.20 mPa s, from 0.6 to 1.2 ps.
